# Simulated properties of Cs8Sr2Mn2HgPb3Br24, polymorph S242

The nominal charges in Cs8Sr2Mn2HgPb3Br24 are Cs +1, Sr +2, Mn +2, Hg +2, Pb +2 and Br -1. A structure search gave the polymorphs and their orderings their names. “The learned potential” is the interatomic potential of that search. Our DFT code, like VASP, is a plane-wave DFT code. r²SCAN+EpsX is a hybrid whose share of exact exchange is set by the crystal's calculated ε∞. These logs supplement a report on the compound, whose other calculations supply the inputs that aren't derived here.

S242, an ordered state, as relaxed in r²SCAN+rVV10 with no U, in fractional coordinates:
P1; a 11.183, b 11.420, c 11.427, α 89.4, β 89.7, γ 89.9
Cs 0.886 0.869 0.395
Cs 0.884 0.863 0.860
Cs 0.380 0.411 0.392
Cs 0.377 0.421 0.871
Cs 0.883 0.401 0.857
Cs 0.887 0.410 0.405
Cs 0.375 0.850 0.858
Cs 0.380 0.865 0.384
Sr 0.633 0.128 0.135
Sr 0.134 0.129 0.135
Mn 0.134 0.635 0.630
Mn 0.633 0.635 0.628
Hg 0.129 0.630 0.133
Pb 0.628 0.135 0.636
Pb 0.634 0.630 0.129
Pb 0.137 0.135 0.636
Br 0.883 0.135 0.569
Br 0.703 0.876 0.133
Br 0.706 0.135 0.884
Br 0.884 0.167 0.213
Br 0.627 0.868 0.627
Br 0.557 0.135 0.388
Br 0.383 0.634 0.624
Br 0.180 0.394 0.130
Br 0.127 0.634 0.861
Br 0.370 0.674 0.128
Br 0.133 0.401 0.631
Br 0.130 0.636 0.397
Br 0.892 0.571 0.126
Br 0.631 0.403 0.632
Br 0.635 0.635 0.394
Br 0.879 0.638 0.629
Br 0.567 0.381 0.125
Br 0.632 0.635 0.864
Br 0.383 0.051 0.091
Br 0.135 0.869 0.627
Br 0.206 0.136 0.386
Br 0.382 0.140 0.734
Br 0.076 0.864 0.129
Br 0.061 0.134 0.885
Cs has 8 to 10 Br at 3.53–4.24 Å; Sr has 6 Br at 2.97–3.10 Å; Mn has 6 Br at 2.64–2.85 Å; Hg has 6 Br at 2.73–3.11 Å; Pb has 6 Br at 2.91–3.06 Å.
By those neighbours, the Cs polyhedra share corners, edges and faces with one another and form a three-dimensional network; the Sr polyhedra share corners with one another and form chains; the Mn polyhedra share corners with one another and form chains; no two Hg share an anion; the Pb polyhedra share corners with one another and form isolated groups and chains. All the bonds between cations and anions together form a three-dimensional network.

A calculation below may use another cell or other axes, or relax the structure again.

## Magnetism of Cs8Sr2Mn2HgPb3Br24, polymorph S242

These runs look for the magnetic ground state. They fix a Hubbard U, try several fillings of the open shells, and go on to compare spin orders where there are any to compare.

Starting structure, polymorph S242, as r²SCAN+rVV10 relaxed it
atoms  volume (Å³ an atom)
40     36.481

Our DFT code, linear response in r²SCAN+U, polymorph S242, in a first state, with U in = Mn 4.0 eV, cell repeated 1×1×1
Crystal: 40 atoms, lattice volume = 1459.256 Å³
Mn (atom 0 and its equivalents): n₀ = 5.2016, χ₀ = -0.0572 eV⁻¹, χ = -0.0493 eV⁻¹, U = 2.811 eV
Mn (atom 1 and its equivalents): n₀ = 5.2104, χ₀ = -0.0563 eV⁻¹, χ = -0.0492 eV⁻¹, U = 2.585 eV

Our DFT code, linear response in r²SCAN+U, polymorph S242, in the lowest state of the search below, with U in = Mn 2.7 eV, cell repeated 1×1×1
Crystal: 40 atoms, lattice volume = 1459.256 Å³
Mn (atom 0 and its equivalents): n₀ = 5.2297, χ₀ = -0.0696 eV⁻¹, χ = -0.0575 eV⁻¹, U = 3.025 eV
Mn (atom 1 and its equivalents): n₀ = 5.2395, χ₀ = -0.0677 eV⁻¹, χ = -0.0570 eV⁻¹, U = 2.771 eV

U by element, polymorph S242. The U used comes from the state before the last search, as the mean over that element's sites, and the last column is how far it moves when recalculated in that search's lowest state
element  U used (eV)  from             change (eV)
Mn       2.7          linear response  0.2

Occupation-matrix control in r²SCAN+U, polymorph S242, Mn with 5 electrons: 5 of 5 starts converged (the shell has 1 high-spin filling), and the lowest 5 are listed
start                        above lowest (eV an ion)  gap (eV)  moments (μB)
↑ z2 xz yz x2-y2 xy, ↓ none  0.0000                    2.22      Mn +4.56,+4.57
↑ z2 xz yz xy, ↓ xy          2.3184                    0.96      Mn +2.95,+2.95
↑ z2 xz yz xy, ↓ xz          2.4383                    0.69      Mn +2.94,+2.91
↑ xz yz xy, ↓ xz xy          3.7828                    1.98      Mn +0.97,+0.97
↑ xz yz xy, ↓ yz xy          3.8167                    1.98      Mn +0.97,+0.97

Our DFT code, U-ramping in r²SCAN+U, polymorph S242 (some columns)
ramp step   1: up U = 0.0000 eV  F+E_penalty+E_count = -177091.27177157 eV  (n_scf = 20, accepted)
ramp step   2: up U = 0.2500 eV  F+E_penalty+E_count = -177091.19375391 eV  (n_scf = 10, accepted)
ramp step   3: up U = 0.5000 eV  F+E_penalty+E_count = -177091.11759540 eV  (n_scf = 10, accepted)
ramp step   4: up U = 1.0000 eV  F+E_penalty+E_count = -177090.97064871 eV  (n_scf = 11, accepted)
ramp step   5: up U = 1.5000 eV  F+E_penalty+E_count = -177090.83054594 eV  (n_scf = 11, accepted)
ramp step   6: up U = 2.2500 eV  F+E_penalty+E_count = -177090.63247067 eV  (n_scf = 11, accepted)
ramp step   7: up U = 2.7000 eV  F+E_penalty+E_count = -177090.52019736 eV  (n_scf = 10, accepted)

The routes to the ground state at that U, polymorph S242. Each is named for its start, which the run is free to leave. The fillings tried have the nominal charge's count of electrons, or one within an electron of it. Where none of them beat the state that the search began with, an element's lowest filling is that state's
route                          E (eV)         gap (eV)  moments (μB)
lowest of all                  -177090.57756  2.326     Mn +4.54,-4.55
each element's lowest filling  -177090.5202   2.223     Mn +4.56,+4.57
Our code's search              -177090.57756  2.326     Mn +4.54,-4.55
U-ramping                      -177090.5202   2.223     Mn +4.56,+4.57

The state that goes on, after relaxation of the cell and atoms in r²SCAN+U+D4, polymorph S242
state      atoms  volume (Å³ an atom)  space group  E (eV)         gap (eV)  moments (μB)
filling 1  40     37.219               P1           -177093.57229  1.612     Mn +4.59,+4.60

The primitive cell to which the supercells and wavevectors below refer, and its spins, polymorph S242
a = -11.2822   0.0009  -0.0025  (Å; length 11.282)
b =  -0.0206  -0.1031 -11.4790  (Å; length 11.479)
c =  -0.0365 -11.4955  -0.0116  (Å; length 11.496)
element  fractional position   moment (μB)
Mn       0.1324 0.6346 0.6300  +4.59
Mn       0.6323 0.6345 0.6300  +4.60

The order that is called the lowest from here on, polymorph S242
uddu in 100/010/002
By total energy a primitive cell, a run in another supercell lies below it, because the two supercells' parallel starts differ by more than its lead over that run. That can come from their k-meshes, or from a parallel start trapped in a higher state, which would flatter its supercell's orders, so this order may not be the lowest.

Heisenberg fit, E = −Σ J s·s′ over pairs of unit spins within 12.02 Å, polymorph S242: 10 orders, rms energy 6.235 meV, rms miss of an order that is left out 0.616 meV
pair   distance (Å)  pairs a cell  J (meV)         error (meV)
Mn–Mn  5.64–5.64     2             -2.213          0.094
Mn–Mn  11.28–11.28   2             not determined
Mn–Mn  11.48–11.50   4             -0.138          0.044

Our DFT code, HSE06, polymorph S242, the lowest order, run in supercell 100/010/002
Crystal: 80 atoms, lattice volume = 2977.495 Å³
Magnetization: 0.0000 μB (352.0000 up, 352.0000 down)
Absolute magnetization: 19.9184 μB (∫|ρ↑−ρ↓|, with the PAW one-centre terms)
E sigma→0 (E₀):  -353490.858830 eV

Our DFT code, HSE06, polymorph S242, a rival (ud in 100/010/001), run in supercell 100/010/002
Crystal: 80 atoms, lattice volume = 2977.495 Å³
Magnetization: 0.0000 μB (352.0000 up, 352.0000 down)
Absolute magnetization: 19.9523 μB (∫|ρ↑−ρ↓|, with the PAW one-centre terms)
E sigma→0 (E₀):  -353490.853520 eV

Classical Monte Carlo on the fitted couplings, without anisotropy, polymorph S242. Those that aren't determined keep the damped fit's own values. The order parameter m is the root of the spins' share in their strongest wavevector, and the other columns are the largest cell's. χ is from the net moment's mean square with nothing subtracted, so in a cell with a net moment it grows with the cell
T (K)  m, 432 spins  m, 1024 spins  m, 3456 spins  C (k_B a spin)  χ (μB/T a spin)  net moment / saturation  wavevector
2.44   0.888         0.886          0.880          0.88            0.0774           0.003                    0 0.5 0.5
3.24   0.846         0.842          0.837          1.18            0.098            0.004                    0 0.5 0.5
4.3    0.786         0.780          0.776          1.15            0.093            0.005                    0 0.5 0.5
5.32   0.712         0.718          0.698          1.22            0.0905           0.005                    0 0.5 0.5
7.06   0.576         0.553          0.518          1.51            0.0911           0.006                    0 0.5 0.5
9.37   0.285         0.219          0.140          1.13            0.104            0.007                    0 0.417 0.5
11.6   0.223         0.160          0.098          0.96            0.105            0.008                    0 0.5 0.417
15.4   0.185         0.128          0.078          0.72            0.0987           0.009                    0 0.417 0.5
20     0.169         0.117          0.068          0.40            0.0945           0.010                    0 0.417 0.417

Peaks in that Monte Carlo, polymorph S242
spins  peak of m's variance (K)  maximum of smoothed C (K)  its height (k_B a spin)
432    8.09                      8.13                       1.46
1024   8.03                      7.58                       1.64
3456   8.03                      8.13                       1.82
peak of m's variance for 8 sets of couplings drawn from the fit's errors, each cooled through half as many temperatures, 432 spins (K): 8.18, 8.68, 7.61, 8.09, 8.48, 7.93, 8.17, 7.67
their standard deviation (K): 0.37
m at the lowest temperature (0.388 K), from the smallest cell to the largest: 0.983, 0.983, 0.982
the largest cell's strongest wavevector at the 45 temperatures below the peak: 0 0.5 0.5 at 45
its highest m there: 0.982

The lowest order after its own relaxation in r²SCAN+U+D4, polymorph S242. A supercell has its own k-mesh, so this energy doesn't compare with the primitive cell's
state         atoms  volume (Å³ an atom)  space group  E (eV)        gap (eV)  moments (μB)
lowest order  80     37.219               P1           -354187.1648  1.78      Mn +4.58,-4.59,-4.58,+4.59



Our DFT code, the lowest of the runs with spin–orbit coupling, polymorph S242. Fully relativistic potentials give this energy a zero of its own
Magnetization: |M| = 0.0000 μB,  M = (+0.0000, -0.0000, +0.0000) μB
E sigma→0 (E₀):  -353537.659141 eV
--- Hubbard shell moments (per corrected site; Tr N in electrons; μ in μ_B) ---
  shell 0 (Mn): Tr N=5.2108  μ_S=(+4.7530, -0.0409, -0.0979)  μ_L=(+0.0088, -0.0001, -0.0001)  μ=(+4.7619, -0.0410, -0.0981)
  shell 1 (Mn): Tr N=5.2124  μ_S=(-4.7518, +0.0409, +0.0979)  μ_L=(-0.0087, +0.0001, +0.0001)  μ=(-4.7605, +0.0409, +0.0980)
  shell 2 (Mn): Tr N=5.2108  μ_S=(-4.7530, +0.0409, +0.0979)  μ_L=(-0.0088, +0.0001, +0.0001)  μ=(-4.7619, +0.0410, +0.0981)
  shell 3 (Mn): Tr N=5.2124  μ_S=(+4.7518, -0.0409, -0.0979)  μ_L=(+0.0087, -0.0001, -0.0001)  μ=(+4.7605, -0.0409, -0.0980)

Our DFT code, high-frequency dielectric tensor by linear response in HSE06, polymorph S242, and the hybrid's share of exact exchange
  3.350    0.004    0.002
  0.004    3.261    0.013
  0.002    0.013    3.281
3 / trace = 3 / 9.892 = 0.303
Our DFT code warned that the k-mesh looks too coarse for this response.

### Limits

An order is the lowest only among the collinear ones that were tried, and on the one state of the open shells that they started from. Any temperature is for classical spins with fitted couplings. For an open f shell that isn't half filled, those leave out the shell's large anisotropy, and the temperature is no prediction.

## Charges and bonding of Cs8Sr2Mn2HgPb3Br24 in polymorph S242

It is one ordered structure, in space group P1.

Bader's analysis divides space at the surfaces across which the electron density has no gradient, so that each nucleus has a basin. The basins were found in the density of all electrons, rebuilt from the projector-augmented waves, with the weights of Yu and Trinkle in critic2. The smooth valence density was then added up in them, since a grid can't resolve the cusps at the nuclei.

The cell has 40 atoms, and these vectors in Å, which fix the axes x, y and z and all fractional coordinates: a₁ = (11.1831, 0.0067, -0.0031); a₂ = (0.0440, 11.4271, 0.0179); a₃ = (0.0148, 0.1088, 11.4193). The density is that of r²SCAN+rVV10 in VASP at 600 eV, on a 2×2×2 mesh of k-points, and is tabulated on a grid of 192×192×192 points. A Hubbard U − J of 1.7 eV on the d shell of Mn is added, as calculated in VASP for this composition, chosen within the range tried to match HSE06's moment, and the structure is kept as it was relaxed, without a U and with the relaxation's own spins. The spins are in the lowest collinear order that was found for a cell of 40 atoms, with opposed sublattices.

```
       N       E                     dE             d eps       ncg     rms          rms(c)
DAV:   1     0.526872029965E+04    0.52687E+04   -0.15331E+05  7680   0.171E+03
DAV:   2     0.248943881602E+03   -0.50198E+04   -0.48312E+04 11790   0.676E+02
DAV:   3    -0.848266187423E+03   -0.10972E+04   -0.10543E+04 13575   0.340E+02
DAV:   4    -0.967429257140E+03   -0.11916E+03   -0.11737E+03 13785   0.111E+02
DAV:   5    -0.976301252604E+03   -0.88720E+01   -0.87751E+01 13035   0.327E+01
DAV:   6    -0.977183402711E+03   -0.88215E+00   -0.87621E+00 12405   0.108E+01    0.376E+01
DAV:   7    -0.877877302732E+03    0.99306E+02   -0.99950E+01 12435   0.553E+01    0.207E+01
DAV:   8    -0.877219156088E+03    0.65815E+00   -0.61544E+00 14040   0.149E+01    0.172E+01
DAV:   9    -0.875485979445E+03    0.17332E+01   -0.74388E+00 12570   0.121E+01    0.102E+01
DAV:  10    -0.875804941937E+03   -0.31896E+00   -0.38033E+00 12720   0.557E+00    0.619E+00
DAV:  11    -0.875880493149E+03   -0.75551E-01   -0.38830E-01 13140   0.316E+00    0.413E+00
DAV:  12    -0.875823650763E+03    0.56842E-01   -0.29545E-01 12600   0.221E+00    0.153E+00
DAV:  13    -0.875821452299E+03    0.21985E-02   -0.56596E-02 12270   0.907E-01    0.706E-01
DAV:  14    -0.875822589041E+03   -0.11367E-02   -0.80508E-03 13785   0.375E-01    0.318E-01
DAV:  15    -0.875822797069E+03   -0.20803E-03   -0.40248E-03 12360   0.386E-01    0.214E-01
DAV:  16    -0.875822853020E+03   -0.55951E-04   -0.19292E-03 12375   0.169E-01    0.163E-01
DAV:  17    -0.875822920441E+03   -0.67422E-04   -0.47232E-04 12255   0.157E-01    0.661E-02
DAV:  18    -0.875822928020E+03   -0.75784E-05   -0.18109E-04 11145   0.516E-02    0.282E-02
DAV:  19    -0.875822912222E+03    0.15798E-04   -0.59969E-05  9255   0.654E-02    0.226E-02
DAV:  20    -0.875822932619E+03   -0.20397E-04   -0.20692E-05  6480   0.304E-02    0.941E-03
DAV:  21    -0.875822940814E+03   -0.81948E-05   -0.13737E-05  5865   0.409E-02
   1 F= -.87582294E+03 E0= -.87582294E+03  d E =-.968215E-38  mag=     0.0000
```

This is critic2's table, with the atoms in order of atomic number. Volumes are in bohr³, each of 0.14818 Å³. The last column has the valence electrons in each basin, and the columns cp, ncp and mult, which label the sites, aren't used. Nor are Pop and Lap, the sums of the whole density and its Laplacian, which the cusps spoil.

```
* Integrated atomic properties
# Integrable properties 1 to 4
# Id   cp   ncp   Name  Z   mult     Volume            Pop             Lap          electrons
  1    1    1      Mn   25  --   8.40291995E+01  2.45316809E+01  4.87852783E-01  1.36405234E+01
  2    2    2      Mn   25  --   8.35525230E+01  2.31421169E+01  5.78666812E-01  1.36375129E+01
  3    3    3      Br   35  --   2.73187198E+02  3.46092815E+01  1.00943480E-01  7.67633810E+00
  4    4    4      Br   35  --   2.87561485E+02  3.47555312E+01  9.93781488E-01  7.73008931E+00
  5    5    5      Br   35  --   2.92908748E+02  3.45085720E+01  4.09671034E-02  7.74178691E+00
  6    6    6      Br   35  --   3.03134855E+02  3.77802846E+01 -2.55246423E-01  7.80570894E+00
  7    7    7      Br   35  --   2.71696859E+02  3.42272824E+01 -5.73233361E-01  7.72307683E+00
  8    8    8      Br   35  --   2.92317517E+02  3.52588073E+01  4.30022084E-01  7.73967104E+00
  9    9    9      Br   35  --   2.44798247E+02  3.46509505E+01  1.42247161E-01  7.75872814E+00
  10   10   10     Br   35  --   2.86434167E+02  3.46243689E+01 -1.17442228E-01  7.64755695E+00
  11   11   11     Br   35  --   2.54712876E+02  3.42878661E+01 -3.28995543E-01  7.71278665E+00
  12   12   12     Br   35  --   2.57973105E+02  3.41895252E+01 -6.68654427E-01  7.59306996E+00
  13   13   13     Br   35  --   2.64674119E+02  3.53165367E+01  1.98129601E-03  7.72350459E+00
  14   14   14     Br   35  --   2.56369583E+02  4.19705478E+01  7.77003102E-01  7.70225588E+00
  15   15   15     Br   35  --   2.67737850E+02  3.56543886E+01 -3.95179440E-01  7.58170535E+00
  16   16   16     Br   35  --   2.69728737E+02  3.53848615E+01 -1.36420741E-01  7.72378739E+00
  17   17   17     Br   35  --   2.65035078E+02  3.49310714E+01  1.21611215E+00  7.72129483E+00
  18   18   18     Br   35  --   2.45517178E+02  3.47365291E+01 -8.18692147E-02  7.75843016E+00
  19   19   19     Br   35  --   2.98516164E+02  4.29024261E+01  1.98718110E-01  7.74213000E+00
  20   20   20     Br   35  --   2.62093855E+02  3.54799242E+01 -3.08677141E-01  7.72386692E+00
  21   21   21     Br   35  --   3.01279236E+02  3.43071852E+01  2.95684112E-02  7.80565058E+00
  22   22   22     Br   35  --   2.66508096E+02  3.57663889E+01 -4.15941349E-01  7.72332349E+00
  23   23   23     Br   35  --   2.88935636E+02  3.48083060E+01  3.65301782E-01  7.73998107E+00
  24   24   24     Br   35  --   2.83875304E+02  3.54199393E+01  2.30068278E-02  7.67196883E+00
  25   25   25     Br   35  --   2.78503052E+02  3.52856122E+01 -3.65937936E-01  7.63038235E+00
  26   26   26     Br   35  --   2.91797300E+02  3.66228702E+01 -1.51852871E-01  7.74259336E+00
  27   27   27     Sr   38  --   1.28420095E+02  3.51044439E+01 -1.08416518E+00  8.42857512E+00
  28   28   28     Sr   38  --   1.31244370E+02  3.72780664E+01 -7.85250348E-01  8.42258082E+00
  29   29   29     Cs   55  --   2.72007802E+02  5.90474106E+01  9.49071880E-02  8.14025023E+00
  30   30   30     Cs   55  --   2.68005644E+02  5.24977973E+01 -3.33023303E-02  8.14180475E+00
  31   31   31     Cs   55  --   2.68571284E+02  5.71480058E+01 -1.94241871E-01  8.14237990E+00
  32   32   32     Cs   55  --   2.71336029E+02  5.28171426E+01 -6.60829140E-02  8.14369870E+00
  33   33   33     Cs   55  --   2.75163666E+02  5.23682601E+01 -3.66776379E-02  8.13971084E+00
  34   34   34     Cs   55  --   2.72404074E+02  5.23252886E+01  8.26733937E-03  8.14327179E+00
  35   35   35     Cs   55  --   2.69404619E+02  5.34342551E+01 -7.78133609E-02  8.14688049E+00
  36   36   36     Cs   55  --   2.73612116E+02  5.60482196E+01 -8.21625972E-02  8.13964207E+00
  37   37   37     Hg   80  --   1.46411005E+02  7.62387530E+01  2.42439976E-02  1.92210362E+01
  38   38   38     Pb   82  --   1.66633594E+02  7.99898270E+01  4.82519838E-01  1.47934223E+01
  39   39   39     Pb   82  --   1.65364813E+02  8.29185051E+01 -2.98505486E-01  1.48022876E+01
  40   40   40     Pb   82  --   1.66092706E+02  8.22524790E+01  4.61541445E-01  1.47967363E+01
------------------------------------------------------------------------------------------------
  Sum                            9.84754978E+03  1.73462131E+03 -5.49565393E-11  3.58000001E+02
```

critic2 took 20.8 s, reading the grids included, with 16 threads (Intel(R) Xeon(R) Processor).

The basins hold 358.000 of the cell's 358 valence electrons, and fill 1459.26 of its 1459.26 Å³. An atom's charge is the valence count that the calculation gives it, less the electrons N in its basin. Its radius is that of a sphere of the basin's volume.

The moments are sums of VASP's spin density in soft-edged spheres round the atoms, as large as can be without overlapping (radii Mn 1.20 Å). They miss the spin between the spheres, so they can lie below VASP's projected moments.

| Site | Atoms | Fractional position | Valence | N | Charge (e) | Volume (Å³) | Radius (Å) | Moment in a sphere (μB) |
| --- | --- | --- | --- | --- | --- | --- | --- | --- |
| Cs1 | 1 | 0.114 0.605 0.131 | 9 | 8.140 | +0.860 | 40.31 | 2.13 | 0.00 |
| Cs2 | 1 | 0.116 0.140 0.137 | 9 | 8.142 | +0.858 | 39.71 | 2.12 | 0.00 |
| Cs3 | 1 | 0.620 0.608 0.589 | 9 | 8.142 | +0.858 | 39.80 | 2.12 | 0.00 |
| Cs4 | 1 | 0.623 0.129 0.579 | 9 | 8.144 | +0.856 | 40.21 | 2.13 | 0.00 |
| Cs5 | 1 | 0.117 0.143 0.599 | 9 | 8.140 | +0.860 | 40.78 | 2.14 | 0.00 |
| Cs6 | 1 | 0.113 0.595 0.590 | 9 | 8.143 | +0.857 | 40.37 | 2.13 | 0.00 |
| Cs7 | 1 | 0.625 0.142 0.150 | 9 | 8.147 | +0.853 | 39.92 | 2.12 | 0.00 |
| Cs8 | 1 | 0.620 0.616 0.135 | 9 | 8.140 | +0.860 | 40.55 | 2.13 | 0.00 |
| Sr1 | 1 | 0.367 0.865 0.872 | 10 | 8.429 | +1.571 | 19.03 | 1.66 | 0.00 |
| Sr2 | 1 | 0.866 0.865 0.871 | 10 | 8.423 | +1.577 | 19.45 | 1.67 | 0.00 |
| Mn1 | 1 | 0.866 0.370 0.365 | 15 | 13.640 | +1.360 | 12.45 | 1.44 | +4.54 |
| Mn2 | 1 | 0.367 0.372 0.365 | 15 | 13.637 | +1.363 | 12.38 | 1.44 | -4.54 |
| Hg | 1 | 0.871 0.867 0.370 | 20 | 19.221 | +0.779 | 21.70 | 1.73 | +0.01 |
| Pb1 | 1 | 0.372 0.364 0.865 | 16 | 14.793 | +1.207 | 24.69 | 1.81 | -0.01 |
| Pb2 | 1 | 0.366 0.871 0.370 | 16 | 14.802 | +1.198 | 24.50 | 1.80 | -0.01 |
| Pb3 | 1 | 0.863 0.364 0.865 | 16 | 14.797 | +1.203 | 24.61 | 1.80 | +0.01 |
| Br1 | 1 | 0.117 0.431 0.865 | 7 | 7.676 | -0.676 | 40.48 | 2.13 | 0.00 |
| Br2 | 1 | 0.297 0.867 0.124 | 7 | 7.730 | -0.730 | 42.61 | 2.17 | 0.00 |
| Br3 | 1 | 0.294 0.116 0.865 | 7 | 7.742 | -0.742 | 43.40 | 2.18 | 0.00 |
| Br4 | 1 | 0.116 0.787 0.833 | 7 | 7.806 | -0.806 | 44.92 | 2.21 | 0.00 |
| Br5 | 1 | 0.373 0.373 0.132 | 7 | 7.723 | -0.723 | 40.26 | 2.13 | -0.01 |
| Br6 | 1 | 0.443 0.612 0.865 | 7 | 7.740 | -0.740 | 43.32 | 2.18 | 0.00 |
| Br7 | 1 | 0.617 0.376 0.366 | 7 | 7.759 | -0.759 | 36.28 | 2.05 | 0.00 |
| Br8 | 1 | 0.820 0.870 0.606 | 7 | 7.648 | -0.648 | 42.45 | 2.16 | 0.00 |
| Br9 | 1 | 0.873 0.139 0.366 | 7 | 7.713 | -0.713 | 37.74 | 2.08 | +0.01 |
| Br10 | 1 | 0.630 0.872 0.326 | 7 | 7.593 | -0.593 | 38.23 | 2.09 | 0.00 |
| Br11 | 1 | 0.867 0.369 0.599 | 7 | 7.723 | -0.723 | 39.22 | 2.11 | +0.01 |
| Br12 | 1 | 0.870 0.603 0.364 | 7 | 7.702 | -0.702 | 37.99 | 2.09 | +0.01 |
| Br13 | 1 | 0.108 0.874 0.429 | 7 | 7.582 | -0.582 | 39.67 | 2.12 | 0.00 |
| Br14 | 1 | 0.369 0.368 0.597 | 7 | 7.724 | -0.724 | 39.97 | 2.12 | -0.01 |
| Br15 | 1 | 0.365 0.606 0.365 | 7 | 7.721 | -0.721 | 39.27 | 2.11 | -0.01 |
| Br16 | 1 | 0.121 0.371 0.362 | 7 | 7.758 | -0.758 | 36.38 | 2.06 | 0.00 |
| Br17 | 1 | 0.433 0.875 0.620 | 7 | 7.742 | -0.742 | 44.24 | 2.19 | 0.00 |
| Br18 | 1 | 0.368 0.136 0.365 | 7 | 7.724 | -0.724 | 38.84 | 2.10 | -0.01 |
| Br19 | 1 | 0.617 0.909 0.949 | 7 | 7.806 | -0.806 | 44.64 | 2.20 | 0.00 |
| Br20 | 1 | 0.865 0.373 0.131 | 7 | 7.723 | -0.723 | 39.49 | 2.11 | +0.01 |
| Br21 | 1 | 0.794 0.614 0.864 | 7 | 7.740 | -0.740 | 42.82 | 2.17 | 0.00 |
| Br22 | 1 | 0.618 0.266 0.860 | 7 | 7.672 | -0.672 | 42.07 | 2.16 | 0.00 |
| Br23 | 1 | 0.924 0.871 0.136 | 7 | 7.630 | -0.630 | 41.27 | 2.14 | 0.00 |
| Br24 | 1 | 0.939 0.115 0.866 | 7 | 7.743 | -0.743 | 43.24 | 2.18 | 0.00 |

For an error bar the charges were found again in r²SCAN+U with lighter settings: 500 eV, a 1×1×1 mesh, a grid of 160×160×160 points and no rVV10.

```
* Integrated atomic properties
# Integrable properties 1 to 4
# Id   cp   ncp   Name  Z   mult     Volume            Pop             Lap          electrons
  1    1    1      Mn   25  --   8.43172664E+01  2.25220532E+01  2.97653283E-03  1.36545380E+01
  2    2    2      Mn   25  --   8.39304340E+01  2.23805598E+01  3.27522493E-01  1.36574094E+01
  3    3    3      Br   35  --   2.74075242E+02  3.43180126E+01 -6.68290419E-01  7.69934220E+00
  4    4    4      Br   35  --   2.87032798E+02  3.43566139E+01  5.93648433E-01  7.72114713E+00
  5    5    5      Br   35  --   2.92460572E+02  3.42782818E+01  3.29666562E-01  7.73291339E+00
  6    6    6      Br   35  --   3.03249669E+02  3.45261014E+01  1.78239620E-01  7.80991110E+00
  7    7    7      Br   35  --   2.71661404E+02  3.44186718E+01 -4.98666154E-02  7.72100906E+00
  8    8    8      Br   35  --   2.91860318E+02  3.55801234E+01  1.60548219E-02  7.73188566E+00
  9    9    9      Br   35  --   2.44967942E+02  3.44029979E+01 -3.15749418E-01  7.76484061E+00
  10   10   10     Br   35  --   2.87671168E+02  3.82276045E+01 -1.09335426E+00  7.67578022E+00
  11   11   11     Br   35  --   2.54852163E+02  3.41753004E+01 -1.36916511E-01  7.71741090E+00
  12   12   12     Br   35  --   2.57455094E+02  3.44295146E+01 -1.85746686E-01  7.57944928E+00
  13   13   13     Br   35  --   2.64526037E+02  3.51285003E+01  1.08308535E+00  7.71850479E+00
  14   14   14     Br   35  --   2.56500486E+02  3.42064846E+01  2.66318332E-01  7.70650834E+00
  15   15   15     Br   35  --   2.67129953E+02  3.41522677E+01 -3.41792575E-04  7.56804330E+00
  16   16   16     Br   35  --   2.69708459E+02  3.48540452E+01  5.15776418E-01  7.72234401E+00
  17   17   17     Br   35  --   2.65017321E+02  3.41947628E+01  4.94999799E-01  7.71935797E+00
  18   18   18     Br   35  --   2.45701518E+02  3.48113210E+01 -5.18120961E-01  7.76490902E+00
  19   19   19     Br   35  --   2.98016650E+02  3.64313399E+01  2.24425454E-01  7.73409522E+00
  20   20   20     Br   35  --   2.62097372E+02  3.47628478E+01 -2.41625448E-02  7.72239580E+00
  21   21   21     Br   35  --   3.01384194E+02  3.43991674E+01  6.32338598E-02  7.80994298E+00
  22   22   22     Br   35  --   2.66342260E+02  3.45639039E+01 -2.71977135E-01  7.71781898E+00
  23   23   23     Br   35  --   2.88383025E+02  3.73760173E+01  1.55150995E-01  7.73159043E+00
  24   24   24     Br   35  --   2.84935130E+02  3.41590163E+01 -1.20885176E-01  7.69665591E+00
  25   25   25     Br   35  --   2.79576337E+02  3.49755100E+01  1.07638278E-01  7.65667402E+00
  26   26   26     Br   35  --   2.91208511E+02  3.41507294E+01  4.96984707E-01  7.73319916E+00
  27   27   27     Sr   38  --   1.28920137E+02  3.48235652E+01 -2.93006017E-01  8.44064161E+00
  28   28   28     Sr   38  --   1.31471112E+02  3.47892839E+01 -4.73164932E-01  8.42966766E+00
  29   29   29     Cs   55  --   2.72055969E+02  5.50820496E+01 -9.58408759E-02  8.13703618E+00
  30   30   30     Cs   55  --   2.68045358E+02  5.22467831E+01 -1.33286437E-01  8.13853638E+00
  31   31   31     Cs   55  --   2.68606239E+02  5.28457300E+01 -1.33453454E-01  8.13915464E+00
  32   32   32     Cs   55  --   2.71388632E+02  5.15272139E+01  1.57570602E-01  8.14086592E+00
  33   33   33     Cs   55  --   2.75258510E+02  5.37376954E+01  1.21109182E-02  8.13638924E+00
  34   34   34     Cs   55  --   2.72491683E+02  5.26092674E+01  7.45092450E-02  8.14021055E+00
  35   35   35     Cs   55  --   2.69486888E+02  5.55894036E+01  4.63721644E-02  8.14380550E+00
  36   36   36     Cs   55  --   2.73657413E+02  5.12506435E+01 -6.74314297E-03  8.13597295E+00
  37   37   37     Hg   80  --   1.46489173E+02  7.60926549E+01  1.34995614E+00  1.92262808E+01
  38   38   38     Pb   82  --   1.65739917E+02  7.39855176E+01 -1.98035916E-01  1.47715079E+01
  39   39   39     Pb   82  --   1.64626348E+02  7.54186382E+01 -1.07454571E+00  1.47779465E+01
  40   40   40     Pb   82  --   1.65251081E+02  7.81078704E+01 -7.02752726E-01  1.47743087E+01
------------------------------------------------------------------------------------------------
  Sum                            9.84754978E+03  1.67988807E+03 -1.30382372E-11  3.58000002E+02
```

critic2 took 8.7 s, reading the grids included, with 16 threads (Intel(R) Xeon(R) Processor).

Then they were found with those settings in the hybrid HSE06, with no U.

```
       N       E                     dE             d eps       ncg     rms          rms(c)
DAV:   1    -0.195313328915E+03   -0.19531E+03   -0.11564E+01  1200   0.187E+01    0.338E+01
DAV:   2    -0.195269730107E+03    0.43599E-01   -0.45273E-01  1380   0.245E+00    0.300E+01
DAV:   3    -0.195198142161E+03    0.71588E-01   -0.99719E-02  1260   0.165E+00    0.239E+01
DAV:   4    -0.195174201413E+03    0.23941E-01   -0.40811E-02  1320   0.997E-01    0.185E+01
DAV:   5    -0.195166423540E+03    0.77779E-02   -0.13799E-02  1560   0.574E-01    0.143E+01
DAV:   6    -0.195163765026E+03    0.26585E-02   -0.41889E-03  1140   0.326E-01    0.109E+01
DAV:   7    -0.195162833223E+03    0.93180E-03   -0.15272E-03  1080   0.199E-01    0.837E+00
DAV:   8    -0.195162508809E+03    0.32441E-03   -0.58699E-04   960   0.124E-01    0.638E+00
DAV:   9    -0.195162402548E+03    0.10626E-03   -0.26735E-04   840   0.961E-02    0.483E+00
DAV:  10    -0.195162373608E+03    0.28940E-04   -0.17220E-04   840   0.767E-02    0.367E+00
DAV:  11    -0.195162377992E+03   -0.43840E-05   -0.14117E-04   840   0.673E-02    0.277E+00
DAV:  12    -0.195162394048E+03   -0.16056E-04   -0.10592E-04   840   0.601E-02    0.211E+00
DAV:  13    -0.195162408903E+03   -0.14855E-04   -0.69816E-05   840   0.574E-02    0.160E+00
DAV:  14    -0.195162422242E+03   -0.13339E-04   -0.49136E-05   840   0.472E-02
   1 F= -.19516242E+03 E0= -.19516242E+03  d E =-.381123-112  mag=    -0.0000
```

```
* Integrated atomic properties
# Integrable properties 1 to 4
# Id   cp   ncp   Name  Z   mult     Volume            Pop             Lap          electrons
  1    1    1      Mn   25  --   8.49969737E+01  2.25347783E+01  3.07540431E-03  1.36669324E+01
  2    2    2      Mn   25  --   8.46023451E+01  2.23927761E+01  3.64409464E-01  1.36692832E+01
  3    3    3      Br   35  --   2.74881329E+02  3.43269206E+01 -5.77882064E-01  7.70855808E+00
  4    4    4      Br   35  --   2.87589783E+02  3.43622608E+01  5.37587220E-01  7.72710427E+00
  5    5    5      Br   35  --   2.92956419E+02  3.42833407E+01  3.54115874E-01  7.73873215E+00
  6    6    6      Br   35  --   3.03368498E+02  3.45261507E+01  1.78047900E-01  7.81139043E+00
  7    7    7      Br   35  --   2.71982942E+02  3.44214405E+01 -5.41948909E-02  7.72319195E+00
  8    8    8      Br   35  --   2.92422932E+02  3.55857890E+01  5.97082492E-02  7.73834396E+00
  9    9    9      Br   35  --   2.44874131E+02  3.44011243E+01 -3.11683990E-01  7.76158773E+00
  10   10   10     Br   35  --   2.87904709E+02  3.82320231E+01 -1.12636247E+00  7.68004681E+00
  11   11   11     Br   35  --   2.55020202E+02  3.41781828E+01 -6.89276826E-02  7.71917678E+00
  12   12   12     Br   35  --   2.58000439E+02  3.44368597E+01 -1.03002871E-01  7.58666116E+00
  13   13   13     Br   35  --   2.64874201E+02  3.51320604E+01  9.17972152E-01  7.72125416E+00
  14   14   14     Br   35  --   2.56669731E+02  3.42095686E+01  3.00719042E-01  7.70863243E+00
  15   15   15     Br   35  --   2.67687033E+02  3.41598834E+01 -3.14728820E-02  7.57549859E+00
  16   16   16     Br   35  --   2.70013888E+02  3.48566689E+01  4.57875080E-01  7.72425803E+00
  17   17   17     Br   35  --   2.65327345E+02  3.41978398E+01  3.74582875E-01  7.72149469E+00
  18   18   18     Br   35  --   2.45613769E+02  3.48094808E+01 -4.85570916E-01  7.76171301E+00
  19   19   19     Br   35  --   2.98552904E+02  3.64366581E+01  2.82620069E-01  7.73955683E+00
  20   20   20     Br   35  --   2.62403981E+02  3.47658708E+01  1.39859690E-02  7.72438651E+00
  21   21   21     Br   35  --   3.01480220E+02  3.43990868E+01  5.33148650E-02  7.81124737E+00
  22   22   22     Br   35  --   2.66701704E+02  3.45675323E+01 -2.06742860E-01  7.72078463E+00
  23   23   23     Br   35  --   2.88939141E+02  3.73815907E+01  2.16044602E-01  7.73777917E+00
  24   24   24     Br   35  --   2.85849530E+02  3.41686558E+01 -1.54849548E-01  7.70657809E+00
  25   25   25     Br   35  --   2.79835471E+02  3.49800505E+01  1.62861827E-01  7.66130540E+00
  26   26   26     Br   35  --   2.91699703E+02  3.41557445E+01  5.71704580E-01  7.73876097E+00
  27   27   27     Sr   38  --   1.28884321E+02  3.48250148E+01 -2.77206013E-01  8.44285942E+00
  28   28   28     Sr   38  --   1.31422194E+02  3.47899663E+01 -4.62248620E-01  8.43109238E+00
  29   29   29     Cs   55  --   2.71761992E+02  5.50809364E+01 -1.14391805E-01  8.13611823E+00
  30   30   30     Cs   55  --   2.67660192E+02  5.22456084E+01 -1.33964692E-01  8.13742806E+00
  31   31   31     Cs   55  --   2.68224533E+02  5.28446177E+01 -1.29645867E-01  8.13794511E+00
  32   32   32     Cs   55  --   2.71069472E+02  5.15262131E+01  1.53568732E-01  8.13950783E+00
  33   33   33     Cs   55  --   2.74974863E+02  5.37366757E+01  3.97697846E-02  8.13516264E+00
  34   34   34     Cs   55  --   2.72238744E+02  5.26082789E+01  7.43652968E-02  8.13927830E+00
  35   35   35     Cs   55  --   2.69232440E+02  5.55885558E+01  3.51412095E-02  8.14297890E+00
  36   36   36     Cs   55  --   2.73388229E+02  5.12494021E+01 -8.59247171E-03  8.13509303E+00
  37   37   37     Hg   80  --   1.45393264E+02  7.60640175E+01  1.20828883E+00  1.91979735E+01
  38   38   38     Pb   82  --   1.63504769E+02  7.39569481E+01 -2.12119802E-01  1.47432278E+01
  39   39   39     Pb   82  --   1.62516823E+02  7.53914306E+01 -1.05575240E+00  1.47509951E+01
  40   40   40     Pb   82  --   1.63028622E+02  7.80790026E+01 -8.45147186E-01  1.47460823E+01
------------------------------------------------------------------------------------------------
  Sum                            9.84754978E+03  1.67988901E+03 -1.70906622E-11  3.58000002E+02
```

The error bar is the root of the sum of the squares of the two changes in each element's mean. It covers the settings and the choice between these two functionals, and not the choice of how to divide space.

| Element | First run (e) | Lighter settings (e) | HSE06 (e) | ± |
| --- | --- | --- | --- | --- |
| Cs | +0.858 | +0.861 | +0.862 | 0.003 |
| Sr | +1.574 | +1.565 | +1.563 | 0.010 |
| Mn | +1.361 | +1.344 | +1.332 | 0.021 |
| Hg | +0.779 | +0.774 | +0.802 | 0.029 |
| Pb | +1.203 | +1.225 | +1.253 | 0.036 |
| Br | -0.713 | -0.715 | -0.719 | 0.004 |

Hirshfeld's rule divides space otherwise. It shares the density at each point among the atoms in proportion to their free, neutral densities, and usually gives smaller charges. Here it was applied to the smooth valence density of the first run.

```
* Integrated atomic properties
# Integrable properties 1 to 4
# Id   cp   ncp   Name  Z   mult     Volume            Pop             Lap          electrons
  1    1    1      Mn   25  --   1.60594107E+02  2.56339726E+01  1.65190173E+00  1.47115274E+01
  2    2    2      Mn   25  --   1.60921827E+02  2.42468582E+01  1.66983230E+00  1.47107720E+01
  3    3    3      Br   35  --   2.10712044E+02  3.41213654E+01 -1.01992210E+00  7.19749056E+00
  4    4    4      Br   35  --   2.12009490E+02  3.42071965E+01 -1.16516512E+00  7.19376204E+00
  5    5    5      Br   35  --   2.14498368E+02  3.39644283E+01 -1.15634573E+00  7.20926702E+00
  6    6    6      Br   35  --   2.15454545E+02  3.71711517E+01 -1.31615733E+00  7.21122213E+00
  7    7    7      Br   35  --   2.06783335E+02  3.36761316E+01 -1.09787753E+00  7.18472798E+00
  8    8    8      Br   35  --   2.14494485E+02  3.47142014E+01 -1.15819184E+00  7.20661740E+00
  9    9    9      Br   35  --   1.92162428E+02  3.40671127E+01 -1.15694908E+00  7.18945582E+00
  10   10   10     Br   35  --   2.14944708E+02  3.41476491E+01 -9.62083791E-01  7.18202470E+00
  11   11   11     Br   35  --   2.01966785E+02  3.37788903E+01 -9.86275628E-01  7.21670608E+00
  12   12   12     Br   35  --   2.06542934E+02  3.37685519E+01 -8.27275515E-01  7.18152336E+00
  13   13   13     Br   35  --   2.02991963E+02  3.47633866E+01 -1.11150045E+00  7.18339663E+00
  14   14   14     Br   35  --   2.02824219E+02  4.14679326E+01 -9.85304616E-01  7.21220006E+00
  15   15   15     Br   35  --   2.11685321E+02  3.52413840E+01 -8.02291984E-01  7.17765315E+00
  16   16   16     Br   35  --   2.05940678E+02  3.48334639E+01 -1.10217285E+00  7.18526101E+00
  17   17   17     Br   35  --   2.03471774E+02  3.43803202E+01 -1.10795097E+00  7.18336014E+00
  18   18   18     Br   35  --   1.92567932E+02  3.41534135E+01 -1.15615941E+00  7.18982578E+00
  19   19   19     Br   35  --   2.15882591E+02  4.23485049E+01 -1.19924424E+00  7.20013539E+00
  20   20   20     Br   35  --   2.01872764E+02  3.49277560E+01 -1.11530796E+00  7.18469466E+00
  21   21   21     Br   35  --   2.14500762E+02  3.36995322E+01 -1.30296437E+00  7.21267332E+00
  22   22   22     Br   35  --   2.03770714E+02  3.52127735E+01 -1.11166287E+00  7.18276011E+00
  23   23   23     Br   35  --   2.12614600E+02  3.42594690E+01 -1.16714805E+00  7.20296239E+00
  24   24   24     Br   35  --   2.15420116E+02  3.49399993E+01 -1.00240624E+00  7.20071098E+00
  25   25   25     Br   35  --   2.12966147E+02  3.48191158E+01 -9.37355863E-01  7.17503190E+00
  26   26   26     Br   35  --   2.13484706E+02  3.60728857E+01 -1.17341580E+00  7.20444017E+00
  27   27   27     Sr   38  --   3.09962604E+02  3.64198991E+01  2.76198776E+00  9.71131430E+00
  28   28   28     Sr   38  --   3.11887867E+02  3.85805122E+01  2.72701237E+00  9.69351786E+00
  29   29   29     Cs   55  --   3.70691138E+02  5.97043454E+01  1.64073375E+00  8.78164037E+00
  30   30   30     Cs   55  --   3.67946918E+02  5.31622540E+01  1.66477635E+00  8.79031620E+00
  31   31   31     Cs   55  --   3.69765336E+02  5.78115170E+01  1.66455175E+00  8.79002708E+00
  32   32   32     Cs   55  --   3.72029305E+02  5.34739598E+01  1.64234570E+00  8.78490419E+00
  33   33   33     Cs   55  --   3.76847081E+02  5.30219462E+01  1.62968548E+00  8.77801312E+00
  34   34   34     Cs   55  --   3.74536175E+02  5.29833116E+01  1.64558610E+00  8.78573370E+00
  35   35   35     Cs   55  --   3.69423131E+02  5.40931274E+01  1.64408824E+00  8.78996472E+00
  36   36   36     Cs   55  --   3.72972861E+02  5.67016659E+01  1.62775742E+00  8.77769604E+00
  37   37   37     Hg   80  --   1.75562530E+02  7.65765038E+01  6.11638107E-02  1.95496599E+01
  38   38   38     Pb   82  --   2.54381124E+02  8.07647597E+01  1.37504385E+00  1.55584612E+01
  39   39   39     Pb   82  --   2.48543637E+02  8.36845961E+01  1.34899356E+00  1.55586474E+01
  40   40   40     Pb   82  --   2.51920733E+02  8.30254636E+01  1.36566917E+00  1.55599029E+01
------------------------------------------------------------------------------------------------
  Sum                            9.84754978E+03  1.73462131E+03  3.18994786E-09  3.58000001E+02
```

critic2 took 41.8 s, reading the grids included, with 16 threads (Intel(R) Xeon(R) Processor).

| Element | Valence | Mean N | Hirshfeld charge (e) | Bader charge (e) |
| --- | --- | --- | --- | --- |
| Cs | 9 | 8.785 | +0.215 | +0.858 |
| Sr | 10 | 9.702 | +0.298 | +1.574 |
| Mn | 15 | 14.711 | +0.289 | +1.361 |
| Hg | 20 | 19.550 | +0.450 | +0.779 |
| Pb | 16 | 15.559 | +0.441 | +1.203 |
| Br | 7 | 7.195 | -0.195 | -0.713 |

The nominal charges are oxidation states that were assumed with the composition, and not calculated, so they need not be this structure's. Against them the mean Bader charges are Cs +0.86 for +1 (86%), Sr +1.57 for +2 (79%), Mn +1.36 for +2 (68%), Hg +0.78 for +2 (39%), Pb +1.20 for +2 (60%) and Br -0.71 for -1 (71%).

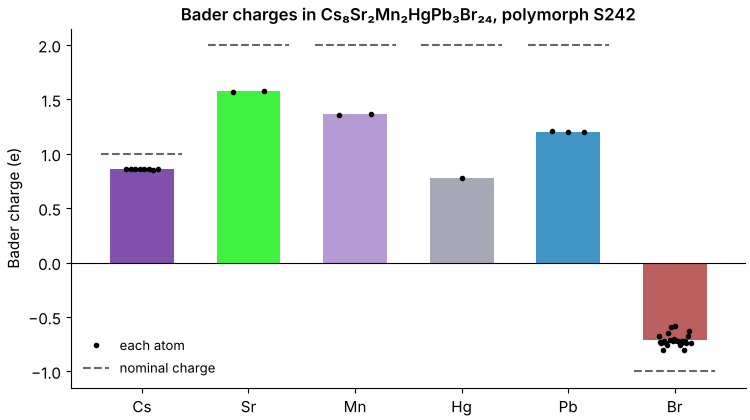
The Bader charge of each atom (dots) and each element's mean (bars), with the assumed nominal charges (dashed).

Neighbours are pairs with no third atom in the sphere that they span, and within 1.2 times either atom's nearest distance, with each distance scaled by the two covalent radii. A contact with under a fifth of the density of the densest one between the same elements is left out, as is one whose line dips twice. Along each pair's straight line the density of all electrons was interpolated, and its least value found. That lies close to the bond critical point of an unbent bond. It is low where closed shells touch, and higher where electrons are shared. Its place divides the distance into two radii.

| Pair | Distance (Å) | In the cell | Least density (e/Å³) | First radius (Å) | Second radius (Å) |
| --- | --- | --- | --- | --- | --- |
| Hg–Br23 | 2.729 | 1 | 0.343 | 1.34 | 1.39 |
| Hg–Br13 | 2.739 | 1 | 0.333 | 1.34 | 1.40 |
| Hg–Br10 | 2.742 | 1 | 0.332 | 1.34 | 1.40 |
| Hg–Br8 | 2.757 | 1 | 0.324 | 1.35 | 1.41 |
| Hg–Br12 | 3.018 | 1 | 0.187 | 1.48 | 1.54 |
| Hg–Br9 | 3.106 | 1 | 0.157 | 1.52 | 1.58 |
| Mn1–Br9 | 2.644 | 1 | 0.285 | 1.16 | 1.48 |
| Mn2–Br5 | 2.657 | 1 | 0.273 | 1.17 | 1.49 |
| Mn2–Br14 | 2.658 | 1 | 0.273 | 1.17 | 1.49 |
| Mn1–Br12 | 2.662 | 1 | 0.273 | 1.17 | 1.49 |
| Mn1–Br20 | 2.666 | 1 | 0.267 | 1.17 | 1.49 |
| Mn1–Br11 | 2.673 | 1 | 0.264 | 1.18 | 1.50 |
| Mn2–Br15 | 2.685 | 1 | 0.257 | 1.18 | 1.50 |
| Mn2–Br18 | 2.687 | 1 | 0.256 | 1.18 | 1.50 |
| Mn2–Br16 | 2.749 | 1 | 0.228 | 1.21 | 1.54 |
| Mn1–Br7 | 2.785 | 1 | 0.211 | 1.23 | 1.56 |
| Mn2–Br7 | 2.803 | 1 | 0.204 | 1.23 | 1.57 |
| Mn1–Br16 | 2.848 | 1 | 0.185 | 1.25 | 1.59 |
| Pb2–Br2 | 2.912 | 1 | 0.255 | 1.43 | 1.49 |
| Pb3–Br1 | 2.946 | 1 | 0.238 | 1.44 | 1.50 |
| Pb1–Br6 | 2.949 | 1 | 0.238 | 1.45 | 1.50 |
| Pb1–Br1 | 2.951 | 1 | 0.236 | 1.45 | 1.51 |
| Pb3–Br21 | 2.951 | 1 | 0.237 | 1.45 | 1.51 |
| Pb2–Br17 | 2.952 | 1 | 0.237 | 1.45 | 1.51 |
| Pb2–Br13 | 2.959 | 1 | 0.232 | 1.45 | 1.51 |
| Pb1–Br22 | 2.962 | 1 | 0.234 | 1.45 | 1.51 |
| Pb1–Br3 | 2.963 | 1 | 0.232 | 1.45 | 1.51 |
| Pb3–Br22 | 2.964 | 1 | 0.233 | 1.45 | 1.51 |
| Pb3–Br24 | 2.967 | 1 | 0.230 | 1.45 | 1.51 |
| Pb2–Br10 | 2.997 | 1 | 0.215 | 1.47 | 1.53 |
| Pb2–Br15 | 3.020 | 1 | 0.203 | 1.48 | 1.54 |
| Pb2–Br18 | 3.036 | 1 | 0.197 | 1.49 | 1.55 |
| Pb3–Br11 | 3.040 | 1 | 0.195 | 1.49 | 1.55 |
| Pb3–Br20 | 3.044 | 1 | 0.194 | 1.49 | 1.55 |
| Pb1–Br5 | 3.053 | 1 | 0.189 | 1.50 | 1.56 |
| Pb1–Br14 | 3.056 | 1 | 0.188 | 1.50 | 1.56 |
| Sr2–Br4 | 2.966 | 1 | 0.182 | 1.39 | 1.57 |
| Sr2–Br19 | 2.969 | 1 | 0.181 | 1.40 | 1.57 |
| Sr2–Br24 | 2.970 | 1 | 0.179 | 1.40 | 1.57 |
| Sr1–Br17 | 2.973 | 1 | 0.176 | 1.40 | 1.58 |
| Sr1–Br19 | 2.980 | 1 | 0.176 | 1.40 | 1.58 |
| Sr1–Br4 | 2.983 | 1 | 0.175 | 1.40 | 1.58 |
| Sr1–Br2 | 2.985 | 1 | 0.171 | 1.40 | 1.58 |
| Sr1–Br3 | 2.986 | 1 | 0.173 | 1.40 | 1.58 |
| Sr2–Br21 | 2.989 | 1 | 0.172 | 1.40 | 1.58 |
| Sr1–Br6 | 3.004 | 1 | 0.166 | 1.41 | 1.59 |
| Sr2–Br8 | 3.069 | 1 | 0.141 | 1.44 | 1.63 |
| Sr2–Br23 | 3.103 | 1 | 0.131 | 1.46 | 1.64 |
| Cs7–Br19 | 3.531 | 1 | 0.082 | 1.77 | 1.77 |
| Cs6–Br4 | 3.551 | 1 | 0.079 | 1.78 | 1.78 |
| Cs4–Br22 | 3.586 | 1 | 0.073 | 1.79 | 1.79 |
| Cs7–Br22 | 3.589 | 1 | 0.073 | 1.79 | 1.79 |
| Cs4–Br17 | 3.628 | 1 | 0.068 | 1.81 | 1.81 |
| Cs1–Br2 | 3.638 | 1 | 0.067 | 1.82 | 1.82 |
| Cs5–Br3 | 3.638 | 1 | 0.067 | 1.82 | 1.82 |
| Cs1–Br1 | 3.643 | 1 | 0.066 | 1.82 | 1.82 |
| Cs6–Br1 | 3.643 | 1 | 0.066 | 1.82 | 1.82 |
| Cs5–Br24 | 3.648 | 1 | 0.066 | 1.82 | 1.82 |
| Cs5–Br13 | 3.654 | 1 | 0.065 | 1.83 | 1.83 |
| Cs8–Br21 | 3.655 | 1 | 0.065 | 1.83 | 1.83 |
| Cs7–Br7 | 3.658 | 1 | 0.065 | 1.83 | 1.83 |
| Cs7–Br10 | 3.662 | 1 | 0.064 | 1.83 | 1.83 |
| Cs6–Br13 | 3.668 | 1 | 0.063 | 1.83 | 1.83 |
| Cs8–Br6 | 3.669 | 1 | 0.063 | 1.83 | 1.83 |
| Cs8–Br10 | 3.675 | 1 | 0.062 | 1.84 | 1.84 |
| Cs6–Br16 | 3.676 | 1 | 0.063 | 1.84 | 1.84 |
| Cs4–Br8 | 3.691 | 1 | 0.061 | 1.85 | 1.85 |
| Cs2–Br24 | 3.696 | 1 | 0.060 | 1.85 | 1.85 |
| Cs1–Br23 | 3.698 | 1 | 0.060 | 1.85 | 1.85 |
| Cs3–Br7 | 3.698 | 1 | 0.060 | 1.85 | 1.85 |
| Cs4–Br9 | 3.698 | 1 | 0.060 | 1.85 | 1.85 |
| Cs2–Br3 | 3.699 | 1 | 0.060 | 1.85 | 1.85 |
| Cs3–Br21 | 3.699 | 1 | 0.059 | 1.85 | 1.85 |
| Cs4–Br7 | 3.702 | 1 | 0.060 | 1.85 | 1.85 |
| Cs2–Br16 | 3.706 | 1 | 0.059 | 1.85 | 1.85 |
| Cs2–Br2 | 3.708 | 1 | 0.058 | 1.85 | 1.85 |
| Cs3–Br17 | 3.713 | 1 | 0.058 | 1.86 | 1.86 |
| Cs7–Br9 | 3.717 | 1 | 0.059 | 1.86 | 1.86 |
| Cs3–Br6 | 3.723 | 1 | 0.057 | 1.86 | 1.86 |
| Cs5–Br16 | 3.732 | 1 | 0.057 | 1.87 | 1.87 |
| Cs6–Br12 | 3.744 | 1 | 0.055 | 1.87 | 1.87 |
| Cs1–Br16 | 3.745 | 1 | 0.055 | 1.87 | 1.87 |
| Cs3–Br8 | 3.750 | 1 | 0.054 | 1.88 | 1.88 |
| Cs2–Br23 | 3.761 | 1 | 0.053 | 1.88 | 1.88 |
| Cs4–Br18 | 3.761 | 1 | 0.053 | 1.88 | 1.88 |
| Cs2–Br9 | 3.778 | 1 | 0.052 | 1.89 | 1.89 |
| Cs7–Br18 | 3.778 | 1 | 0.052 | 1.89 | 1.89 |
| Cs7–Br20 | 3.780 | 1 | 0.052 | 1.89 | 1.89 |
| Cs6–Br11 | 3.784 | 1 | 0.051 | 1.89 | 1.89 |
| Cs8–Br7 | 3.788 | 1 | 0.051 | 1.89 | 1.89 |
| Cs3–Br12 | 3.793 | 1 | 0.051 | 1.90 | 1.90 |
| Cs5–Br11 | 3.798 | 1 | 0.050 | 1.90 | 1.90 |
| Cs1–Br12 | 3.810 | 1 | 0.049 | 1.91 | 1.91 |
| Cs5–Br9 | 3.813 | 1 | 0.049 | 1.91 | 1.91 |
| Cs6–Br15 | 3.821 | 1 | 0.048 | 1.91 | 1.91 |
| Cs3–Br15 | 3.828 | 1 | 0.047 | 1.91 | 1.91 |
| Cs5–Br14 | 3.831 | 1 | 0.047 | 1.92 | 1.92 |
| Cs2–Br18 | 3.834 | 1 | 0.046 | 1.92 | 1.92 |
| Cs8–Br12 | 3.838 | 1 | 0.047 | 1.92 | 1.92 |
| Cs1–Br20 | 3.852 | 1 | 0.045 | 1.93 | 1.93 |
| Cs6–Br14 | 3.859 | 1 | 0.045 | 1.93 | 1.93 |
| Cs7–Br5 | 3.860 | 1 | 0.044 | 1.93 | 1.93 |
| Cs2–Br20 | 3.869 | 1 | 0.044 | 1.93 | 1.93 |
| Cs3–Br11 | 3.873 | 1 | 0.043 | 1.94 | 1.94 |
| Cs5–Br18 | 3.876 | 1 | 0.043 | 1.94 | 1.94 |
| Cs8–Br15 | 3.876 | 1 | 0.043 | 1.94 | 1.94 |
| Cs4–Br11 | 3.879 | 1 | 0.043 | 1.94 | 1.94 |
| Cs1–Br15 | 3.886 | 1 | 0.042 | 1.94 | 1.94 |
| Cs8–Br20 | 3.888 | 1 | 0.042 | 1.91 | 1.98 |
| Cs1–Br5 | 3.915 | 1 | 0.040 | 1.96 | 1.96 |
| Cs2–Br5 | 3.924 | 1 | 0.040 | 1.96 | 1.96 |
| Cs8–Br5 | 3.927 | 1 | 0.039 | 1.92 | 2.00 |
| Cs3–Br14 | 3.928 | 1 | 0.039 | 1.96 | 1.96 |
| Cs4–Br14 | 3.940 | 1 | 0.038 | 1.97 | 1.97 |
| Cs8–Br19 | 3.942 | 1 | 0.039 | 1.93 | 2.01 |
| Cs1–Br4 | 3.964 | 1 | 0.037 | 1.94 | 2.02 |
| Cs4–Br10 | 4.145 | 1 | 0.026 | 2.03 | 2.11 |
| Cs3–Br10 | 4.236 | 1 | 0.022 | 2.08 | 2.16 |
| Cs7–Mn1 | 4.510 | 1 | 0.024 | 2.16 | 2.35 |
| Cs6–Mn1 | 4.588 | 1 | 0.023 | 2.16 | 2.43 |

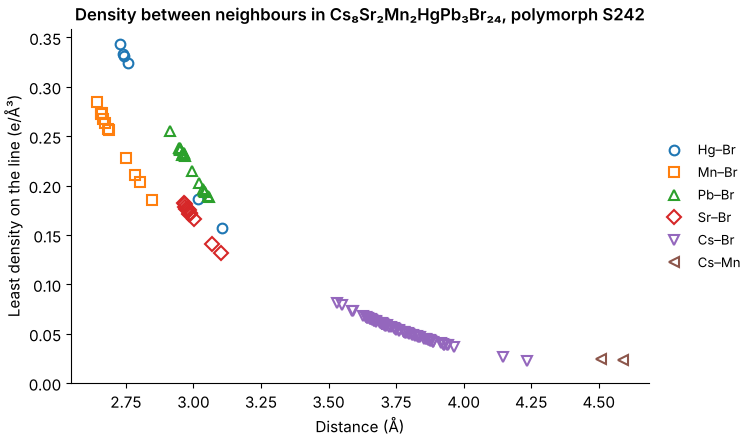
The least electron density on the straight line between each pair of neighbours, against their distance.

This is the density in e/Å³ along the densest contact of each pair of elements, against the share of the way from the first atom to the second.

| Share | Hg–Br, 2.73 Å | Mn–Br, 2.64 Å | Pb–Br, 2.91 Å | Sr–Br, 2.97 Å | Cs–Br, 3.53 Å | Cs–Mn, 4.51 Å |
| --- | --- | --- | --- | --- | --- | --- |
| 0.15 | 23.3 | 14.5 | 20.4 | 7.59 | 8.36 | 2.75 |
| 0.20 | 10.2 | 6.24 | 8.32 | 3.28 | 2.35 | 1.12 |
| 0.25 | 4.47 | 2.42 | 3.27 | 1.87 | 1.19 | 0.51 |
| 0.30 | 1.97 | 0.984 | 1.39 | 0.975 | 0.655 | 0.211 |
| 0.35 | 0.95 | 0.473 | 0.674 | 0.488 | 0.339 | 0.086 |
| 0.40 | 0.532 | 0.311 | 0.386 | 0.264 | 0.175 | 0.0398 |
| 0.45 | 0.373 | 0.286 | 0.275 | 0.187 | 0.101 | 0.026 |
| 0.50 | 0.344 | 0.329 | 0.257 | 0.195 | 0.0815 | 0.025 |
| 0.55 | 0.397 | 0.427 | 0.306 | 0.261 | 0.101 | 0.0297 |
| 0.60 | 0.525 | 0.591 | 0.422 | 0.388 | 0.163 | 0.0384 |
| 0.65 | 0.747 | 0.84 | 0.626 | 0.599 | 0.288 | 0.0522 |
| 0.70 | 1.08 | 1.2 | 0.946 | 0.922 | 0.517 | 0.0795 |
| 0.75 | 1.64 | 1.81 | 1.44 | 1.4 | 0.906 | 0.154 |
| 0.80 | 3.43 | 3.95 | 2.68 | 2.54 | 1.55 | 0.465 |
| 0.85 | 13.8 | 16.1 | 10 | 9.16 | 3.96 | 2.11 |

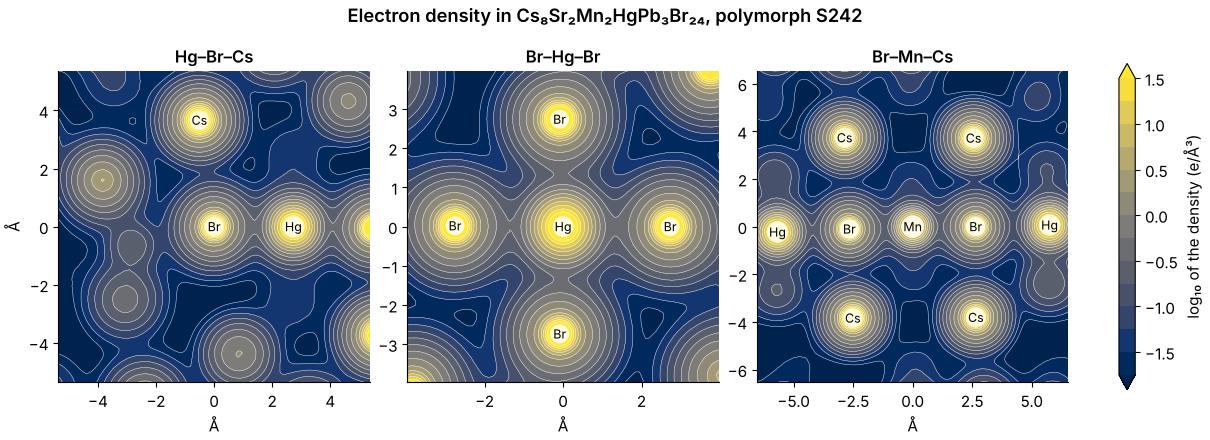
The density of all electrons in planes through Hg–Br–Cs, Br–Hg–Br and Br–Mn–Cs, with contours a quarter of a decade apart. Atoms within 0.35 Å of a plane are labelled.

The electron localisation function, ELF, is near 1 where electrons pair, 0.5 in a uniform gas, and near 0 between closed shells. It was found from the smooth valence orbitals, as the mean of the two spins', on a grid of 70×70×70 points, so it is only qualitative near a nucleus, and means nothing inside the cores. These are its values along the same lines.

| Share | Hg–Br | Mn–Br | Pb–Br | Sr–Br | Cs–Br | Cs–Mn |
| --- | --- | --- | --- | --- | --- | --- |
| 0.25 | 0.54 | 0.57 | 0.24 | 0.88 | 0.90 | 0.86 |
| 0.30 | 0.45 | 0.29 | 0.39 | 0.82 | 0.88 | 0.71 |
| 0.35 | 0.33 | 0.13 | 0.41 | 0.54 | 0.77 | 0.28 |
| 0.40 | 0.22 | 0.13 | 0.29 | 0.20 | 0.43 | 0.04 |
| 0.45 | 0.18 | 0.28 | 0.20 | 0.08 | 0.10 | 0.01 |
| 0.50 | 0.28 | 0.53 | 0.25 | 0.20 | 0.05 | 0.01 |
| 0.55 | 0.49 | 0.71 | 0.46 | 0.52 | 0.17 | 0.02 |
| 0.60 | 0.71 | 0.81 | 0.69 | 0.78 | 0.55 | 0.04 |
| 0.65 | 0.81 | 0.85 | 0.82 | 0.85 | 0.79 | 0.05 |
| 0.70 | 0.84 | 0.86 | 0.86 | 0.88 | 0.87 | 0.06 |
| 0.75 | 0.83 | 0.83 | 0.86 | 0.87 | 0.89 | 0.08 |

| Pair | Mean ELF where the density is least |
| --- | --- |
| Hg–Br | 0.20 |
| Mn–Br | 0.23 |
| Pb–Br | 0.21 |
| Sr–Br | 0.09 |
| Cs–Br | 0.03 |
| Cs–Mn | 0.01 |

Its maxima above 0.6 that lie over 0.45 Å from every nucleus mark bonding pairs, lone pairs, or the closed outer shell of an anion or a cation. One this close to a heavy atom can lie inside its core. In a void with almost no density the function is unreliable. Those over 0.5 Å beyond the nearest atom's covalent radius aren't listed. This is the highest beside each site.

| Nearest site | ELF | Fractional position | Distance (Å) | Next nearest | Its distance (Å) |
| --- | --- | --- | --- | --- | --- |
| Cs4 | 0.91 | 0.629 0.086 0.514 | 0.90 | Br9 | 3.26 |
| Cs1 | 0.91 | 0.114 0.643 0.200 | 0.91 | Br12 | 3.34 |
| Cs5 | 0.91 | 0.114 0.214 0.629 | 0.88 | Br11 | 3.29 |
| Cs7 | 0.91 | 0.557 0.114 0.114 | 0.92 | Br19 | 3.09 |
| Cs6 | 0.91 | 0.043 0.629 0.614 | 0.91 | Br4 | 3.21 |
| Cs8 | 0.91 | 0.614 0.557 0.086 | 0.88 | Br6 | 3.23 |
| Cs2 | 0.91 | 0.100 0.086 0.086 | 0.87 | Br24 | 3.11 |
| Cs3 | 0.91 | 0.643 0.657 0.643 | 0.88 | Br21 | 3.07 |
| Br13 | 0.90 | 0.100 0.886 0.500 | 0.83 | Hg | 2.97 |
| Br10 | 0.90 | 0.629 0.843 0.257 | 0.86 | Cs8 | 2.96 |
| Br23 | 0.90 | 0.986 0.829 0.143 | 0.84 | Hg | 2.92 |
| Br8 | 0.90 | 0.757 0.829 0.600 | 0.85 | Hg | 2.95 |
| Br1 | 0.90 | 0.114 0.500 0.886 | 0.83 | Cs1 | 3.06 |
| Br22 | 0.90 | 0.614 0.214 0.914 | 0.86 | Cs7 | 2.81 |
| Br12 | 0.90 | 0.900 0.614 0.300 | 0.81 | Mn1 | 2.90 |
| Br9 | 0.90 | 0.900 0.129 0.300 | 0.83 | Mn1 | 2.89 |
| Br15 | 0.89 | 0.329 0.614 0.300 | 0.85 | Mn2 | 2.89 |
| Br20 | 0.89 | 0.886 0.443 0.114 | 0.85 | Mn1 | 2.97 |
| Br5 | 0.89 | 0.357 0.443 0.114 | 0.84 | Mn2 | 2.97 |
| Br18 | 0.89 | 0.314 0.129 0.314 | 0.84 | Mn2 | 2.90 |
| Br7 | 0.89 | 0.614 0.429 0.414 | 0.82 | Cs3 | 2.88 |
| Br3 | 0.89 | 0.229 0.129 0.900 | 0.85 | Cs2 | 2.99 |
| Br2 | 0.89 | 0.243 0.814 0.129 | 0.86 | Cs1 | 2.80 |
| Br14 | 0.89 | 0.414 0.429 0.600 | 0.85 | Mn2 | 2.82 |
| Br21 | 0.89 | 0.729 0.600 0.900 | 0.86 | Cs8 | 2.95 |
| Br24 | 0.89 | 0.000 0.129 0.829 | 0.82 | Cs5 | 2.93 |
| Br11 | 0.89 | 0.829 0.429 0.614 | 0.82 | Mn1 | 2.96 |
| Br6 | 0.89 | 0.500 0.614 0.814 | 0.86 | Cs3 | 2.91 |
| Br16 | 0.89 | 0.114 0.314 0.314 | 0.85 | Cs2 | 2.86 |
| Br17 | 0.89 | 0.486 0.929 0.614 | 0.85 | Cs4 | 2.79 |
| Br19 | 0.89 | 0.614 0.971 0.986 | 0.83 | Cs7 | 2.72 |
| Br4 | 0.89 | 0.114 0.729 0.786 | 0.86 | Cs6 | 2.72 |
| Sr2 | 0.89 | 0.871 0.843 0.929 | 0.71 | Br23 | 2.47 |
| Sr1 | 0.89 | 0.414 0.900 0.857 | 0.69 | Br19 | 2.50 |
| Mn1 | 0.72 | 0.829 0.357 0.371 | 0.45 | Br7 | 2.37 |
| Mn2 | 0.72 | 0.329 0.357 0.371 | 0.46 | Br16 | 2.33 |

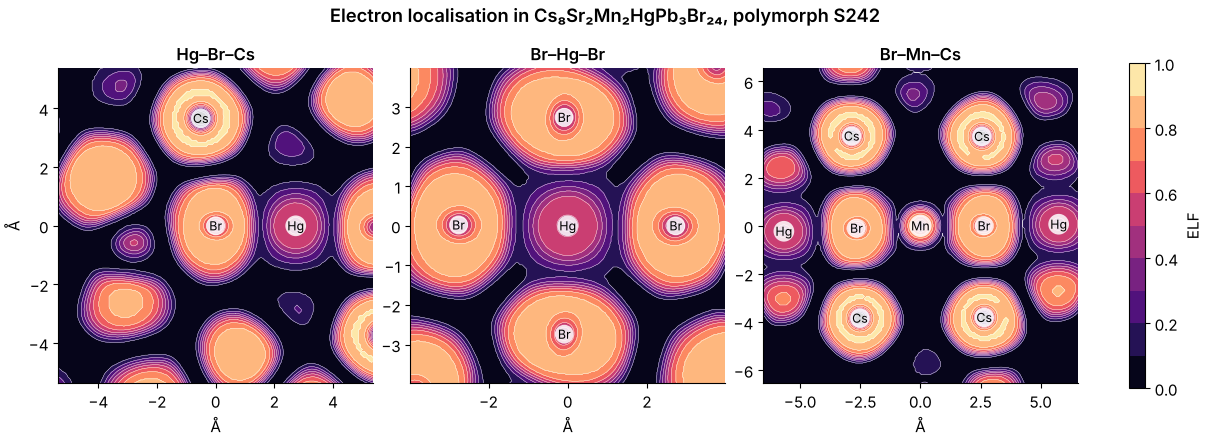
The electron localisation function of the valence electrons in planes through Hg–Br–Cs, Br–Hg–Br and Br–Mn–Cs. Atoms within 0.35 Å of a plane are labelled, and values inside their cores mean nothing. Any specks or ragged edges where the density is low are numerical noise.

VASP averages an electron's electrostatic energy in the smooth density over a small sphere round each nucleus. Between atoms of one element, a lower energy tends to bind the core electrons more tightly. It isn't a core level, which also feels exchange and correlation, and the true shape of the atom's own shells inside its sphere. So calculated core levels can split by more or less. These are VASP's values in eV, with the atoms in order of atomic number.

```
 average (electrostatic) potential at core
       1 -98.0715       2 -98.1209       3 -68.5499       4 -68.4553       5 -68.2844
       6 -68.1411       7 -68.6296       8 -68.2966       9 -68.5355      10 -68.6337
      11 -68.4674      12 -68.8483      13 -68.6548      14 -68.5027      15 -68.8728
      16 -68.6322      17 -68.7133      18 -68.5282      19 -68.4503      20 -68.7180
      21 -68.1382      22 -68.6545      23 -68.3744      24 -68.5489      25 -68.6286
      26 -68.3754      27 -63.9068      28 -64.1394      29 -76.5120      30 -76.4607
      31 -76.4797      32 -76.5153      33 -76.5475      34 -76.4836      35 -76.4482
      36 -76.5446      37 -99.5410      38 -60.1638      39 -60.3558      40 -60.1867
```

| Site | Energy at the core (eV) | Below the element's mean (eV) | Madelung potential of the Bader charges (V) | Of the nominal charges (V) |
| --- | --- | --- | --- | --- |
| Cs1 | -76.512 | +0.01 | -5.85 | -7.16 |
| Cs2 | -76.461 | -0.04 | -5.96 | -7.26 |
| Cs3 | -76.480 | -0.02 | -5.88 | -7.10 |
| Cs4 | -76.515 | +0.02 | -5.74 | -6.97 |
| Cs5 | -76.547 | +0.05 | -5.77 | -7.01 |
| Cs6 | -76.484 | -0.02 | -5.82 | -7.05 |
| Cs7 | -76.448 | -0.05 | -5.80 | -7.03 |
| Cs8 | -76.545 | +0.05 | -5.77 | -7.00 |
| Sr1 | -63.907 | -0.12 | -11.61 | -15.39 |
| Sr2 | -64.139 | +0.12 | -11.39 | -15.23 |
| Mn1 | -98.072 | -0.02 | -11.26 | -16.09 |
| Mn2 | -98.121 | +0.02 | -11.31 | -16.22 |
| Hg | -99.541 | 0.00 | -7.83 | -15.66 |
| Pb1 | -60.164 | -0.07 | -9.45 | -14.72 |
| Pb2 | -60.356 | +0.12 | -9.08 | -14.52 |
| Pb3 | -60.187 | -0.05 | -9.38 | -14.64 |
| Br1 | -68.550 | +0.02 | +5.15 | +7.98 |
| Br2 | -68.455 | -0.07 | +5.75 | +7.71 |
| Br3 | -68.284 | -0.24 | +5.66 | +7.51 |
| Br4 | -68.141 | -0.39 | +6.29 | +7.22 |
| Br5 | -68.630 | +0.10 | +5.95 | +8.50 |
| Br6 | -68.297 | -0.23 | +5.65 | +7.58 |
| Br7 | -68.535 | +0.01 | +6.50 | +8.79 |
| Br8 | -68.634 | +0.11 | +4.76 | +7.87 |
| Br9 | -68.467 | -0.06 | +5.54 | +8.56 |
| Br10 | -68.848 | +0.32 | +4.43 | +8.48 |
| Br11 | -68.655 | +0.13 | +6.02 | +8.65 |
| Br12 | -68.503 | -0.02 | +5.43 | +8.59 |
| Br13 | -68.873 | +0.35 | +4.29 | +8.38 |
| Br14 | -68.632 | +0.11 | +5.98 | +8.53 |
| Br15 | -68.713 | +0.19 | +6.07 | +8.63 |
| Br16 | -68.528 | 0.00 | +6.45 | +8.70 |
| Br17 | -68.450 | -0.08 | +5.95 | +7.87 |
| Br18 | -68.718 | +0.19 | +6.13 | +8.67 |
| Br19 | -68.138 | -0.39 | +6.31 | +7.28 |
| Br20 | -68.654 | +0.13 | +6.02 | +8.64 |
| Br21 | -68.374 | -0.15 | +5.75 | +7.67 |
| Br22 | -68.549 | +0.02 | +5.19 | +8.08 |
| Br23 | -68.629 | +0.10 | +4.51 | +7.71 |
| Br24 | -68.375 | -0.15 | +5.77 | +7.61 |

The Madelung potentials are Ewald sums over point charges at the other nuclei. A higher one binds electrons more tightly, but it leaves out the atom's own charge and the shapes of its neighbours, so it need not follow small shifts. Their energy, E = ½ Σ qV, is -3.05 eV per atom with the Bader charges and -6.21 with the nominal ones.

## Thermal expansion and heat capacity of polymorph S242

The phonons here are calculated in the learned interatomic potential that was used for the structure search.

A harmonic crystal doesn't expand. A real one does because its frequencies change with strain, so that straining it can lower the phonons' free energy at the cost of some elastic energy. Two routes are taken. The first expands to first order about the static structure, which gives every direction. The second finds the least of the free energy over several volumes, which also gives the bulk modulus against temperature, but it keeps the static shape of the cell at each volume. Neither includes the change of frequency that the phonons' own amplitudes bring.

### Polymorph S242

The structure (P1, 40 atoms) was taken from DFT and relaxed again in the learned potential, since phonons need a structure at rest in the forces that are used. Its volume went from 36.481 to 35.975 Å³ per atom, a change of −1.4%, and the furthest that an atom moved within the cell was 0.085 Å. The conventional cell is then a = 11.138, b = 11.348 and c = 11.386 Å, with α = 89.4°, β = 89.8° and γ = 89.9°.

The force constants come from moving each of the 40 atoms of the primitive cell by ±0.02 Å along three axes, in a supercell of 160 atoms whose shortest repeat is 19.5 Å. On a mesh of 8×8×8 wave vectors, which avoids Γ, the frequencies reach 5.96 THz and average 2.32 THz. As interpolated, the lowest is imaginary, at 0.96i THz, and the 0.32% of the modes that are imaginary or under 0.1 THz are left out of every sum.

The softest interpolated modes were calculated again in supercells that hold their wave vectors, which are given in the conventional cell's reciprocal axes.

| q | Atoms in the supercell | Lowest mode as interpolated (THz) | Calculated directly (THz) |
| --- | --- | --- | --- |
| (−1/2, −1/2, 0) | 80 | 1.03i | 1.03i |

The mesh's modes are spread as follows, per atom of the crystal. Each mode is divided among the elements by their shares of its kinetic energy.

| Frequency (THz) | All | Mn | Br | Sr | Cs | Hg | Pb |
| --- | --- | --- | --- | --- | --- | --- | --- |
| 0.00 to 0.20 | 0.0012 | 0.0000 | 0.0006 | 0.0000 | 0.0003 | 0.0001 | 0.0002 |
| 0.20 to 0.40 | 0.0232 | 0.0003 | 0.0120 | 0.0007 | 0.0066 | 0.0010 | 0.0026 |
| 0.40 to 0.60 | 0.0811 | 0.0006 | 0.0386 | 0.0012 | 0.0249 | 0.0074 | 0.0083 |
| 0.60 to 0.80 | 0.1510 | 0.0008 | 0.0690 | 0.0025 | 0.0557 | 0.0115 | 0.0114 |
| 0.80 to 0.99 | 0.1691 | 0.0008 | 0.0782 | 0.0045 | 0.0654 | 0.0075 | 0.0128 |
| 0.99 to 1.19 | 0.1960 | 0.0012 | 0.0882 | 0.0049 | 0.0814 | 0.0060 | 0.0142 |
| 1.19 to 1.39 | 0.1832 | 0.0018 | 0.0881 | 0.0048 | 0.0674 | 0.0044 | 0.0167 |
| 1.39 to 1.59 | 0.1909 | 0.0029 | 0.1103 | 0.0040 | 0.0504 | 0.0044 | 0.0189 |
| 1.59 to 1.79 | 0.2573 | 0.0065 | 0.1612 | 0.0030 | 0.0611 | 0.0041 | 0.0215 |
| 1.79 to 1.99 | 0.2407 | 0.0044 | 0.1496 | 0.0036 | 0.0597 | 0.0026 | 0.0209 |
| 1.99 to 2.19 | 0.1947 | 0.0030 | 0.1280 | 0.0031 | 0.0462 | 0.0021 | 0.0122 |
| 2.19 to 2.39 | 0.1907 | 0.0031 | 0.1332 | 0.0035 | 0.0400 | 0.0015 | 0.0093 |
| 2.39 to 2.58 | 0.1578 | 0.0028 | 0.1199 | 0.0025 | 0.0213 | 0.0025 | 0.0088 |
| 2.58 to 2.78 | 0.1017 | 0.0029 | 0.0787 | 0.0013 | 0.0078 | 0.0021 | 0.0088 |
| 2.78 to 2.98 | 0.0746 | 0.0029 | 0.0513 | 0.0032 | 0.0046 | 0.0036 | 0.0090 |
| 2.98 to 3.18 | 0.0799 | 0.0045 | 0.0520 | 0.0102 | 0.0013 | 0.0018 | 0.0100 |
| 3.18 to 3.38 | 0.0872 | 0.0035 | 0.0521 | 0.0156 | 0.0009 | 0.0019 | 0.0133 |
| 3.38 to 3.58 | 0.0957 | 0.0136 | 0.0630 | 0.0058 | 0.0010 | 0.0004 | 0.0119 |
| 3.58 to 3.78 | 0.0359 | 0.0035 | 0.0247 | 0.0032 | 0.0003 | 0.0002 | 0.0040 |
| 3.78 to 3.98 | 0.0314 | 0.0039 | 0.0228 | 0.0021 | 0.0002 | 0.0010 | 0.0014 |
| 3.98 to 4.18 | 0.0347 | 0.0056 | 0.0242 | 0.0024 | 0.0002 | 0.0008 | 0.0015 |
| 4.18 to 4.37 | 0.0281 | 0.0067 | 0.0174 | 0.0025 | 0.0002 | 0.0008 | 0.0007 |
| 4.37 to 4.57 | 0.0604 | 0.0106 | 0.0374 | 0.0083 | 0.0002 | 0.0022 | 0.0018 |
| 4.57 to 4.77 | 0.0721 | 0.0100 | 0.0465 | 0.0115 | 0.0003 | 0.0026 | 0.0011 |
| 4.77 to 4.97 | 0.0720 | 0.0136 | 0.0445 | 0.0114 | 0.0003 | 0.0009 | 0.0013 |
| 4.97 to 5.17 | 0.0487 | 0.0097 | 0.0292 | 0.0082 | 0.0002 | 0.0006 | 0.0009 |
| 5.17 to 5.37 | 0.0426 | 0.0062 | 0.0245 | 0.0109 | 0.0001 | 0.0004 | 0.0004 |
| 5.37 to 5.57 | 0.0489 | 0.0100 | 0.0272 | 0.0106 | 0.0002 | 0.0003 | 0.0006 |
| 5.57 to 5.77 | 0.0294 | 0.0103 | 0.0151 | 0.0033 | 0.0002 | 0.0001 | 0.0003 |
| 5.77 to 5.96 | 0.0102 | 0.0042 | 0.0047 | 0.0011 | 0.0001 | 0.0000 | 0.0001 |

#### Heat capacity and entropy

With x = hν/kT, a mode adds k·x²eˣ/(eˣ − 1)² to the heat capacity, k[x/(eˣ − 1) − ln(1 − e⁻ˣ)] to the entropy, and hν/2 + kT ln(1 − e⁻ˣ) to the free energy. These are averaged over the mesh, and given per atom. The mean square frequency is 7.17 THz², which corresponds to a Debye temperature of (h/k)·√(5⟨ν²⟩/3) = 166 K.

| T (K) | Free energy (meV) | Energy (meV) | Entropy (k) | Cv (k) | Cv (J/(g K)) |
| --- | --- | --- | --- | --- | --- |
| 0 | 14.38 | 14.38 | 0.0000 | 0.0000 | 0.0000 |
| 30 | 13.58 | 15.84 | 0.8708 | 1.3480 | 0.1097 |
| 40 | 12.64 | 17.17 | 1.3145 | 1.7349 | 0.1411 |
| 50 | 11.33 | 18.80 | 1.7335 | 2.0157 | 0.1640 |
| 75 | 6.58 | 23.64 | 2.6403 | 2.4338 | 0.1980 |
| 100 | 0.08 | 29.13 | 3.3721 | 2.6410 | 0.2148 |
| 125 | −7.86 | 34.96 | 3.9747 | 2.7539 | 0.2240 |
| 150 | −16.98 | 40.97 | 4.4832 | 2.8208 | 0.2295 |
| 200 | −38.15 | 53.29 | 5.3057 | 2.8918 | 0.2352 |
| 250 | −62.46 | 65.84 | 5.9551 | 2.9263 | 0.2381 |
| 300 | −89.30 | 78.49 | 6.4905 | 2.9455 | 0.2396 |
| 350 | −118.27 | 91.21 | 6.9455 | 2.9573 | 0.2406 |
| 400 | −149.07 | 103.97 | 7.3410 | 2.9650 | 0.2412 |
| 450 | −181.47 | 116.76 | 7.6905 | 2.9703 | 0.2416 |
| 500 | −215.29 | 129.56 | 8.0037 | 2.9741 | 0.2419 |
| 600 | −286.67 | 155.21 | 8.5464 | 2.9791 | 0.2424 |
| 700 | −362.35 | 180.90 | 9.0059 | 2.9821 | 0.2426 |
| 800 | −441.71 | 206.61 | 9.4042 | 2.9841 | 0.2428 |
| 900 | −524.29 | 232.33 | 9.7558 | 2.9854 | 0.2429 |
| 1000 | −609.74 | 258.06 | 10.0704 | 2.9864 | 0.2429 |

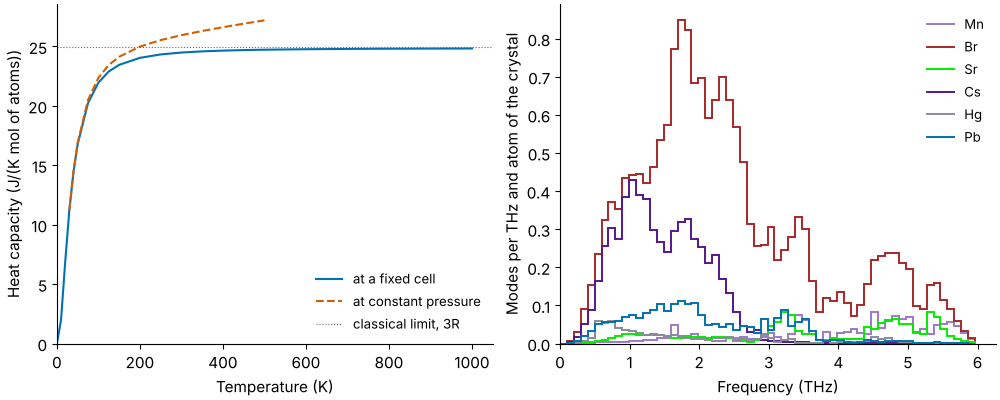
The lattice's heat capacity in S242 (left), and the density of the phonons from which it comes, divided among the elements by their shares of each mode's kinetic energy (right). The curve at constant pressure ends before the strain from warming passes 1.7% in the mean or 3% in one direction.

#### Stiffness

The cell was strained by ±0.6% in each of the six Voigt directions, with shears as engineering strains, and its atoms were relaxed each time. x, y and z are the Cartesian axes in which the conventional cell's unit vectors are a = (−1.000, 0.000, 0.000), b = (−0.002, −0.009, −1.000), c = (−0.003, −1.000, −0.001). Stresses are in GPa, and positive in tension.

| Strain | xx | yy | zz | yz | xz | xy | Energy (meV/atom) | Largest shift (Å) |
| --- | --- | --- | --- | --- | --- | --- | --- | --- |
| +xx | 0.206 | 0.083 | 0.092 | 0.003 | −0.005 | 0.001 | 0.139 | 0.068 |
| −xx | −0.212 | −0.087 | −0.096 | −0.003 | 0.005 | −0.001 | 0.142 | 0.058 |
| +yy | 0.082 | 0.238 | 0.108 | 0.006 | −0.001 | 0.002 | 0.162 | 0.025 |
| −yy | −0.088 | −0.250 | −0.115 | −0.006 | 0.002 | −0.004 | 0.168 | 0.023 |
| +zz | 0.092 | 0.109 | 0.260 | 0.006 | 0.004 | −0.001 | 0.180 | 0.037 |
| −zz | −0.096 | −0.114 | −0.276 | −0.007 | −0.003 | 0.000 | 0.187 | 0.037 |
| +yz | 0.003 | 0.005 | 0.006 | 0.046 | 0.000 | −0.001 | 0.030 | 0.015 |
| −yz | −0.004 | −0.006 | −0.006 | −0.046 | 0.000 | 0.001 | 0.031 | 0.015 |
| +xz | −0.005 | −0.001 | 0.004 | 0.000 | 0.038 | 0.001 | 0.028 | 0.018 |
| −xz | 0.005 | 0.001 | −0.003 | 0.000 | −0.038 | 0.000 | 0.028 | 0.017 |
| +xy | 0.002 | 0.003 | −0.001 | −0.001 | 0.001 | 0.032 | 0.024 | 0.025 |
| −xy | −0.001 | −0.002 | −0.001 | 0.001 | 0.000 | −0.034 | 0.025 | 0.019 |

Each column of the stiffness is the difference between two such stresses over 0.012. So C₁₁ = (0.206 − (−0.212))/0.012 = 34.8 GPa. Making the matrix symmetric and giving it the relaxed structure's symmetry changes no entry by more than 0.1 GPa.

| C (GPa) | xx | yy | zz | yz | xz | xy |
| --- | --- | --- | --- | --- | --- | --- |
| xx | 34.8 | 14.2 | 15.7 | 0.5 | −0.8 | 0.2 |
| yy | 14.2 | 40.6 | 18.6 | 1.0 | −0.2 | 0.4 |
| zz | 15.7 | 18.6 | 44.7 | 1.1 | 0.5 | 0.0 |
| yz | 0.5 | 1.0 | 1.1 | 7.6 | 0.0 | −0.1 |
| xz | −0.8 | −0.2 | 0.5 | 0.0 | 6.3 | 0.1 |
| xy | 0.2 | 0.4 | 0.0 | −0.1 | 0.1 | 5.4 |

Its least eigenvalue is 5.4 GPa, so it resists every strain. Its inverse is the compliance S, and one over the sum of S's upper left nine entries is the static bulk modulus under even pressure, 23.5 GPa.

#### Grüneisen parameters

The force constants were calculated again in each of the twelve strained cells. A mode with eigenvector e and angular frequency ω then has γᵢ = −⟨e|∂D/∂εᵢ|e⟩/(2ω²) = −∂ln ω/∂εᵢ, where D is the dynamical matrix, and its volume parameter is the mean of γ along x, y and z. The optical modes at Γ are these. Modes within 0.005 THz share their mean. No separate long-range electric term is added to the phonons, so the splitting of longitudinal from transverse optical modes is missing at Γ and rough near it.

| Mode | THz | Mostly | γ xx | γ yy | γ zz | γ volume |
| --- | --- | --- | --- | --- | --- | --- |
| 4 | 0.48 | Br 61% | 20.16 | −1.82 | 1.21 | 6.52 |
| 5 | 0.56 | Hg 72% | 2.11 | 18.45 | 0.97 | 7.18 |
| 6 | 0.61 | Cs 50% | 3.88 | 0.67 | 1.53 | 2.03 |
| 7 | 0.62 | Br 59% | 5.02 | −3.58 | 4.29 | 1.91 |
| 8 | 0.69 | Br 48% | 2.20 | 0.05 | −0.67 | 0.53 |
| 9 | 0.71 | Br 45% | 2.82 | 0.99 | −0.55 | 1.09 |
| 10 | 0.75 | Br 37% | 1.06 | −0.10 | 0.94 | 0.63 |
| 11 | 0.79 | Br 53% | 1.46 | −1.04 | 2.62 | 1.01 |
| 12 | 0.84 | Br 47% | 0.32 | −0.40 | 0.81 | 0.24 |
| 13 | 0.88 | Br 45% | 1.46 | −0.08 | −0.50 | 0.29 |
| 14 | 0.92 | Br 78% | 2.63 | −0.66 | 3.01 | 1.66 |
| 15 | 0.95 | Br 36% | 0.43 | 1.23 | −0.14 | 0.51 |
| 16 | 0.97 | Cs 73% | 1.62 | 0.53 | 1.46 | 1.21 |
| 17 | 0.99 | Br 36% | 0.43 | −0.23 | −0.10 | 0.03 |
| 18 | 1.00 | Br 36% | 0.90 | 1.56 | −0.43 | 0.68 |
| 19 | 1.01 | Cs 42% | 2.17 | 0.59 | 0.08 | 0.95 |
| 20 | 1.04 | Cs 37% | 0.78 | 0.46 | −0.24 | 0.33 |
| 21 | 1.07 | Br 33% | 0.36 | 0.49 | 0.55 | 0.47 |
| 22 | 1.09 | Cs 51% | 3.31 | 0.96 | 2.67 | 2.31 |
| 23 | 1.11 | Br 46% | 2.86 | 0.86 | 1.21 | 1.64 |
| 24 | 1.12 | Br 55% | 2.86 | 0.86 | 1.21 | 1.64 |
| 25 | 1.15 | Br 45% | 1.86 | 2.34 | 1.03 | 1.74 |
| 26 | 1.17 | Br 56% | 2.48 | 1.95 | 0.70 | 1.71 |
| 27 | 1.20 | Br 54% | 3.46 | 1.21 | 1.01 | 1.89 |
| 28 | 1.22 | Br 45% | 0.70 | −0.04 | 0.79 | 0.48 |
| 29 | 1.24 | Cs 44% | 1.55 | 1.29 | 1.55 | 1.46 |
| 30 | 1.25 | Br 41% | 2.09 | 0.55 | 0.99 | 1.21 |
| 31 | 1.26 | Br 40% | 0.75 | 0.29 | 1.24 | 0.76 |
| 32 | 1.29 | Cs 46% | 3.45 | 1.08 | 1.32 | 1.95 |
| 33 | 1.29 | Cs 55% | 2.23 | 1.24 | 1.47 | 1.65 |
| 34 | 1.31 | Br 49% | 2.89 | 1.03 | 1.37 | 1.76 |
| 35 | 1.35 | Br 47% | 1.64 | 0.97 | 0.95 | 1.19 |
| 36 | 1.38 | Br 82% | 2.83 | 0.24 | 4.41 | 2.49 |
| 37 | 1.41 | Cs 58% | 1.48 | 0.47 | 2.24 | 1.40 |
| 38 | 1.44 | Cs 49% | 0.56 | 0.50 | 2.02 | 1.02 |
| 39 | 1.45 | Cs 50% | 0.79 | 0.30 | 2.03 | 1.04 |
| 40 | 1.50 | Br 47% | 3.56 | 0.83 | 0.74 | 1.71 |
| 41 | 1.52 | Br 64% | 3.65 | 1.93 | 1.23 | 2.27 |
| 42 | 1.56 | Br 66% | 2.47 | 1.39 | 1.08 | 1.65 |
| 43 | 1.57 | Br 60% | 3.49 | 2.47 | 0.68 | 2.21 |
| 44 | 1.58 | Mn 38% | 14.12 | 0.86 | −2.11 | 4.29 |
| 45 | 1.61 | Br 63% | 3.99 | 2.73 | 0.37 | 2.36 |
| 46 | 1.61 | Br 58% | 3.99 | 2.73 | 0.37 | 2.36 |
| 47 | 1.65 | Br 55% | 3.75 | 2.79 | 1.36 | 2.63 |
| 48 | 1.66 | Br 77% | 2.39 | 1.89 | 1.81 | 2.03 |
| 49 | 1.70 | Br 64% | 3.18 | 0.53 | 2.14 | 1.95 |
| 50 | 1.73 | Br 72% | 3.75 | −0.02 | 3.60 | 2.44 |
| 51 | 1.77 | Br 88% | 2.91 | 1.76 | 1.28 | 1.98 |
| 52 | 1.78 | Br 69% | 3.67 | 0.50 | 2.83 | 2.33 |
| 53 | 1.81 | Br 84% | 2.94 | 1.07 | 2.60 | 2.20 |
| 54 | 1.82 | Br 80% | 2.65 | 1.79 | 1.74 | 2.06 |
| 55 | 1.83 | Br 68% | 2.37 | 1.53 | 2.50 | 2.13 |
| 56 | 1.84 | Br 86% | 3.13 | 1.48 | 2.06 | 2.22 |
| 57 | 1.87 | Br 68% | 3.11 | 1.32 | 3.23 | 2.56 |
| 58 | 1.89 | Br 74% | 2.55 | 2.32 | 2.95 | 2.61 |
| 59 | 1.92 | Br 70% | 2.32 | 2.33 | 2.90 | 2.52 |
| 60 | 1.94 | Br 76% | 1.91 | 2.29 | 2.88 | 2.36 |
| 61 | 1.96 | Br 74% | 2.53 | 2.39 | 2.90 | 2.61 |
| 62 | 1.97 | Br 82% | 2.15 | 2.33 | 1.94 | 2.14 |
| 63 | 1.98 | Br 78% | 2.17 | 1.84 | 2.65 | 2.22 |
| 64 | 2.00 | Br 75% | 2.59 | 2.07 | 2.82 | 2.49 |
| 65 | 2.02 | Br 74% | 2.52 | 1.60 | 3.14 | 2.42 |
| 66 | 2.02 | Br 71% | 2.52 | 1.60 | 3.14 | 2.42 |
| 67 | 2.08 | Br 86% | 2.90 | 1.00 | 2.36 | 2.09 |
| 68 | 2.11 | Br 50% | 2.22 | 2.17 | 3.25 | 2.54 |
| 69 | 2.14 | Br 77% | 3.00 | 1.19 | 3.12 | 2.44 |
| 70 | 2.15 | Br 62% | 2.03 | 2.74 | 3.74 | 2.84 |
| 71 | 2.18 | Br 66% | 2.67 | 2.19 | 3.26 | 2.70 |
| 72 | 2.21 | Br 63% | 2.98 | 2.06 | 3.21 | 2.75 |
| 73 | 2.24 | Br 68% | 2.29 | 2.78 | 3.37 | 2.81 |
| 74 | 2.26 | Br 73% | 1.55 | 2.58 | 3.62 | 2.58 |
| 75 | 2.27 | Br 65% | 2.39 | 3.02 | 3.63 | 3.01 |
| 76 | 2.31 | Br 83% | 2.17 | 1.57 | 3.38 | 2.38 |
| 77 | 2.39 | Br 72% | 3.73 | 2.15 | 3.58 | 3.16 |
| 78 | 2.41 | Br 89% | 1.75 | 1.49 | 2.29 | 1.84 |
| 79 | 2.45 | Br 87% | 2.74 | 2.97 | 1.02 | 2.24 |
| 80 | 2.53 | Br 54% | 2.44 | 3.03 | 3.13 | 2.87 |
| 81 | 2.57 | Br 78% | 7.23 | −0.36 | 3.70 | 3.52 |
| 82 | 2.58 | Br 96% | 1.58 | 0.70 | 1.59 | 1.29 |
| 83 | 2.60 | Br 92% | 4.09 | 2.18 | 2.15 | 2.81 |
| 84 | 2.65 | Br 93% | 1.32 | 1.36 | 2.11 | 1.60 |
| 85 | 2.74 | Br 94% | 2.36 | 1.99 | 1.80 | 2.05 |
| 86 | 2.81 | Br 86% | 1.47 | 2.44 | 2.92 | 2.28 |
| 87 | 2.86 | Br 75% | 2.20 | 2.58 | 2.63 | 2.47 |
| 88 | 2.99 | Br 38% | 3.01 | 1.01 | 1.00 | 1.67 |
| 89 | 3.01 | Br 79% | 0.88 | 3.42 | 0.98 | 1.76 |
| 90 | 3.18 | Pb 44% | 0.38 | 3.60 | 0.94 | 1.64 |
| 91 | 3.24 | Pb 74% | 2.62 | 0.06 | 0.35 | 1.01 |
| 92 | 3.29 | Br 84% | 1.96 | 1.50 | 3.53 | 2.33 |
| 93 | 3.32 | Br 76% | 0.60 | 0.87 | 5.49 | 2.32 |
| 94 | 3.34 | Sr 48% | 2.20 | 2.10 | 3.42 | 2.57 |
| 95 | 3.37 | Br 83% | 2.31 | 3.80 | 1.19 | 2.43 |
| 96 | 3.40 | Br 89% | 5.57 | 1.85 | 1.21 | 2.88 |
| 97 | 3.46 | Br 70% | 0.65 | 1.29 | 3.45 | 1.80 |
| 98 | 3.50 | Br 61% | 0.96 | 2.14 | 2.05 | 1.72 |
| 99 | 3.63 | Br 53% | 1.01 | 2.04 | 1.62 | 1.56 |
| 100 | 3.76 | Br 96% | 0.81 | 3.36 | 2.78 | 2.32 |
| 101 | 3.79 | Br 81% | 7.18 | 2.11 | −1.91 | 2.46 |
| 102 | 4.12 | Br 94% | 0.83 | 2.08 | 0.78 | 1.23 |
| 103 | 4.30 | Mn 91% | 5.13 | −1.12 | −0.83 | 1.06 |
| 104 | 4.46 | Br 54% | 0.23 | 3.82 | 1.05 | 1.70 |
| 105 | 4.51 | Mn 77% | −1.10 | 8.55 | −0.39 | 2.35 |
| 106 | 4.52 | Br 71% | −0.71 | 2.09 | 2.38 | 1.25 |
| 107 | 4.59 | Br 84% | −0.99 | 0.86 | 3.75 | 1.21 |
| 108 | 4.63 | Br 85% | 0.63 | 2.02 | 1.32 | 1.32 |
| 109 | 4.68 | Sr 73% | 2.38 | 0.43 | 0.26 | 1.03 |
| 110 | 4.71 | Br 87% | 0.74 | 1.26 | 2.22 | 1.41 |
| 111 | 4.73 | Sr 53% | 0.18 | 3.58 | 1.14 | 1.64 |
| 112 | 4.81 | Mn 76% | −0.48 | 0.16 | 7.78 | 2.48 |
| 113 | 4.82 | Br 80% | 0.42 | 1.42 | 2.70 | 1.51 |
| 114 | 4.83 | Br 52% | 0.24 | 1.62 | 2.86 | 1.57 |
| 115 | 4.93 | Br 98% | 0.24 | 1.59 | 1.64 | 1.15 |
| 116 | 4.98 | Mn 76% | −0.52 | −0.83 | 7.39 | 2.01 |
| 117 | 5.00 | Br 94% | 0.99 | 0.34 | 1.85 | 1.06 |
| 118 | 5.11 | Br 100% | 1.03 | 1.30 | 1.04 | 1.12 |
| 119 | 5.15 | Mn 74% | −0.59 | 1.78 | −1.62 | −0.14 |
| 120 | 5.29 | Br 53% | 2.46 | 0.49 | 0.22 | 1.06 |

Over the whole mesh, with the branches numbered by frequency at each wave vector:

| Branch | Range (THz) | Mean γ | Its standard deviation | Heat capacity at 300 K (k) | Mostly |
| --- | --- | --- | --- | --- | --- |
| 1 | 0.96i to 0.43 | 7.33 | 27.74 | 0.621 | Br 63% |
| 2 | 0.14 to 0.52 | 1.63 | 2.64 | 1.000 | Br 52% |
| 3 | 0.23 to 0.55 | 1.74 | 2.23 | 0.999 | Br 49% |
| 4 | 0.47 to 0.61 | 1.94 | 2.02 | 0.999 | Br 46% |
| 5 | 0.52 to 0.66 | 2.23 | 1.82 | 0.999 | Br 44% |
| 6 | 0.55 to 0.69 | 1.86 | 1.00 | 0.999 | Br 46% |
| 7 | 0.58 to 0.72 | 1.84 | 1.00 | 0.999 | Br 45% |
| 8 | 0.62 to 0.75 | 1.88 | 0.90 | 0.999 | Br 45% |
| 9 | 0.66 to 0.80 | 1.85 | 0.85 | 0.999 | Br 44% |
| 10 | 0.69 to 0.83 | 1.78 | 0.85 | 0.999 | Br 45% |
| 11 | 0.73 to 0.85 | 1.82 | 0.77 | 0.999 | Br 47% |
| 12 | 0.77 to 0.88 | 1.80 | 0.86 | 0.999 | Br 47% |
| 13 | 0.81 to 0.92 | 1.56 | 0.60 | 0.998 | Br 48% |
| 14 | 0.86 to 0.95 | 1.59 | 0.63 | 0.998 | Br 48% |
| 15 | 0.89 to 0.97 | 1.64 | 0.60 | 0.998 | Br 46% |
| 16 | 0.92 to 0.99 | 1.47 | 0.43 | 0.998 | Br 46% |
| 17 | 0.95 to 1.01 | 1.45 | 0.42 | 0.998 | Br 45% |
| 18 | 0.97 to 1.03 | 1.61 | 0.46 | 0.998 | Br 44% |
| 19 | 0.99 to 1.05 | 1.61 | 0.46 | 0.998 | Br 44% |
| 20 | 1.02 to 1.07 | 1.64 | 0.39 | 0.998 | Br 44% |
| 21 | 1.04 to 1.10 | 1.60 | 0.34 | 0.998 | Br 44% |
| 22 | 1.06 to 1.12 | 1.64 | 0.34 | 0.997 | Br 44% |
| 23 | 1.09 to 1.15 | 1.58 | 0.33 | 0.997 | Br 45% |
| 24 | 1.10 to 1.18 | 1.68 | 0.36 | 0.997 | Br 47% |
| 25 | 1.13 to 1.21 | 1.70 | 0.35 | 0.997 | Br 48% |
| 26 | 1.15 to 1.26 | 1.69 | 0.32 | 0.997 | Br 47% |
| 27 | 1.19 to 1.29 | 1.68 | 0.26 | 0.997 | Br 46% |
| 28 | 1.21 to 1.32 | 1.72 | 0.28 | 0.997 | Br 46% |
| 29 | 1.23 to 1.34 | 1.71 | 0.31 | 0.996 | Br 46% |
| 30 | 1.25 to 1.40 | 1.72 | 0.30 | 0.996 | Br 50% |
| 31 | 1.27 to 1.42 | 1.71 | 0.29 | 0.996 | Br 53% |
| 32 | 1.29 to 1.44 | 1.68 | 0.29 | 0.996 | Br 53% |
| 33 | 1.30 to 1.47 | 1.72 | 0.26 | 0.996 | Br 53% |
| 34 | 1.33 to 1.49 | 1.75 | 0.25 | 0.996 | Br 54% |
| 35 | 1.35 to 1.52 | 1.80 | 0.27 | 0.996 | Br 55% |
| 36 | 1.39 to 1.54 | 1.81 | 0.28 | 0.995 | Br 56% |
| 37 | 1.42 to 1.58 | 1.88 | 0.26 | 0.995 | Br 58% |
| 38 | 1.43 to 1.60 | 1.86 | 0.26 | 0.995 | Br 60% |
| 39 | 1.46 to 1.62 | 1.93 | 0.34 | 0.995 | Br 58% |
| 40 | 1.51 to 1.63 | 1.96 | 0.29 | 0.995 | Br 62% |
| 41 | 1.52 to 1.66 | 2.15 | 0.41 | 0.995 | Br 62% |
| 42 | 1.56 to 1.67 | 2.23 | 0.48 | 0.994 | Br 61% |
| 43 | 1.57 to 1.69 | 2.20 | 0.43 | 0.994 | Br 60% |
| 44 | 1.59 to 1.71 | 2.20 | 0.36 | 0.994 | Br 60% |
| 45 | 1.61 to 1.72 | 2.11 | 0.30 | 0.994 | Br 61% |
| 46 | 1.63 to 1.74 | 2.10 | 0.23 | 0.994 | Br 61% |
| 47 | 1.65 to 1.75 | 2.14 | 0.19 | 0.994 | Br 62% |
| 48 | 1.66 to 1.78 | 2.15 | 0.18 | 0.994 | Br 63% |
| 49 | 1.70 to 1.80 | 2.14 | 0.19 | 0.993 | Br 64% |
| 50 | 1.73 to 1.81 | 2.18 | 0.19 | 0.993 | Br 64% |
| 51 | 1.75 to 1.82 | 2.17 | 0.19 | 0.993 | Br 66% |
| 52 | 1.77 to 1.85 | 2.22 | 0.16 | 0.993 | Br 64% |
| 53 | 1.80 to 1.87 | 2.22 | 0.15 | 0.993 | Br 64% |
| 54 | 1.81 to 1.89 | 2.17 | 0.16 | 0.993 | Br 63% |
| 55 | 1.83 to 1.91 | 2.21 | 0.18 | 0.993 | Br 61% |
| 56 | 1.84 to 1.93 | 2.23 | 0.18 | 0.992 | Br 62% |
| 57 | 1.86 to 1.96 | 2.30 | 0.21 | 0.992 | Br 60% |
| 58 | 1.89 to 1.99 | 2.35 | 0.25 | 0.992 | Br 59% |
| 59 | 1.91 to 2.00 | 2.34 | 0.21 | 0.992 | Br 61% |
| 60 | 1.94 to 2.03 | 2.29 | 0.20 | 0.992 | Br 63% |
| 61 | 1.95 to 2.05 | 2.37 | 0.18 | 0.992 | Br 64% |
| 62 | 1.97 to 2.09 | 2.33 | 0.18 | 0.991 | Br 65% |
| 63 | 1.98 to 2.13 | 2.36 | 0.20 | 0.991 | Br 66% |
| 64 | 2.00 to 2.17 | 2.38 | 0.17 | 0.991 | Br 67% |
| 65 | 2.02 to 2.20 | 2.35 | 0.19 | 0.991 | Br 66% |
| 66 | 2.03 to 2.22 | 2.37 | 0.18 | 0.990 | Br 66% |
| 67 | 2.07 to 2.24 | 2.37 | 0.15 | 0.990 | Br 66% |
| 68 | 2.09 to 2.28 | 2.39 | 0.19 | 0.990 | Br 66% |
| 69 | 2.13 to 2.30 | 2.43 | 0.19 | 0.990 | Br 66% |
| 70 | 2.14 to 2.32 | 2.39 | 0.25 | 0.990 | Br 66% |
| 71 | 2.18 to 2.35 | 2.38 | 0.23 | 0.989 | Br 68% |
| 72 | 2.20 to 2.36 | 2.38 | 0.26 | 0.989 | Br 69% |
| 73 | 2.24 to 2.39 | 2.31 | 0.28 | 0.989 | Br 70% |
| 74 | 2.26 to 2.40 | 2.28 | 0.25 | 0.989 | Br 72% |
| 75 | 2.28 to 2.42 | 2.31 | 0.30 | 0.988 | Br 74% |
| 76 | 2.30 to 2.44 | 2.23 | 0.39 | 0.988 | Br 77% |
| 77 | 2.37 to 2.46 | 2.41 | 0.45 | 0.988 | Br 74% |
| 78 | 2.40 to 2.47 | 2.43 | 0.43 | 0.987 | Br 73% |
| 79 | 2.42 to 2.51 | 2.21 | 0.39 | 0.987 | Br 74% |
| 80 | 2.45 to 2.56 | 2.37 | 0.47 | 0.987 | Br 74% |
| 81 | 2.50 to 2.58 | 1.98 | 0.50 | 0.986 | Br 82% |
| 82 | 2.53 to 2.61 | 2.10 | 0.41 | 0.986 | Br 82% |
| 83 | 2.55 to 2.65 | 2.30 | 0.57 | 0.986 | Br 78% |
| 84 | 2.59 to 2.72 | 2.32 | 0.40 | 0.985 | Br 78% |
| 85 | 2.62 to 2.79 | 2.25 | 0.46 | 0.985 | Br 77% |
| 86 | 2.64 to 2.83 | 2.32 | 0.38 | 0.984 | Br 75% |
| 87 | 2.71 to 2.97 | 2.32 | 0.54 | 0.983 | Br 73% |
| 88 | 2.79 to 3.01 | 2.04 | 0.43 | 0.982 | Br 69% |
| 89 | 2.85 to 3.07 | 1.96 | 0.47 | 0.982 | Br 69% |
| 90 | 2.91 to 3.18 | 1.86 | 0.44 | 0.981 | Br 68% |
| 91 | 2.98 to 3.23 | 1.98 | 0.51 | 0.980 | Br 68% |
| 92 | 3.00 to 3.27 | 1.76 | 0.45 | 0.979 | Br 59% |
| 93 | 3.06 to 3.34 | 1.97 | 0.63 | 0.978 | Br 57% |
| 94 | 3.13 to 3.37 | 1.95 | 0.54 | 0.978 | Br 55% |
| 95 | 3.17 to 3.41 | 1.85 | 0.59 | 0.977 | Br 59% |
| 96 | 3.25 to 3.46 | 1.81 | 0.58 | 0.976 | Br 69% |
| 97 | 3.30 to 3.50 | 1.61 | 0.45 | 0.975 | Br 67% |
| 98 | 3.38 to 3.57 | 1.49 | 0.34 | 0.975 | Br 67% |
| 99 | 3.43 to 3.63 | 1.43 | 0.28 | 0.974 | Br 63% |
| 100 | 3.46 to 3.71 | 1.44 | 0.28 | 0.973 | Br 66% |
| 101 | 3.48 to 3.94 | 1.67 | 0.39 | 0.971 | Br 74% |
| 102 | 3.68 to 4.11 | 1.65 | 0.33 | 0.968 | Br 70% |
| 103 | 3.77 to 4.28 | 1.58 | 0.22 | 0.966 | Br 72% |
| 104 | 3.91 to 4.43 | 1.45 | 0.26 | 0.964 | Br 62% |
| 105 | 4.09 to 4.49 | 1.50 | 0.26 | 0.961 | Br 65% |
| 106 | 4.38 to 4.57 | 1.59 | 0.41 | 0.958 | Br 62% |
| 107 | 4.43 to 4.63 | 1.55 | 0.42 | 0.957 | Br 62% |
| 108 | 4.52 to 4.68 | 1.42 | 0.26 | 0.956 | Br 65% |
| 109 | 4.61 to 4.78 | 1.36 | 0.22 | 0.955 | Br 67% |
| 110 | 4.67 to 4.92 | 1.59 | 0.27 | 0.953 | Br 62% |
| 111 | 4.71 to 4.95 | 1.58 | 0.27 | 0.952 | Br 60% |
| 112 | 4.79 to 5.02 | 1.61 | 0.30 | 0.951 | Br 58% |
| 113 | 4.83 to 5.09 | 1.67 | 0.19 | 0.949 | Br 62% |
| 114 | 4.86 to 5.12 | 1.53 | 0.37 | 0.948 | Br 62% |
| 115 | 4.95 to 5.42 | 1.12 | 0.34 | 0.945 | Br 59% |
| 116 | 5.02 to 5.52 | 1.00 | 0.31 | 0.942 | Br 57% |
| 117 | 5.08 to 5.74 | 1.09 | 0.28 | 0.940 | Br 59% |
| 118 | 5.12 to 5.79 | 1.34 | 0.25 | 0.938 | Br 58% |
| 119 | 5.20 to 5.84 | 1.26 | 0.40 | 0.937 | Br 52% |
| 120 | 5.30 to 5.96 | 1.27 | 0.50 | 0.935 | Br 48% |

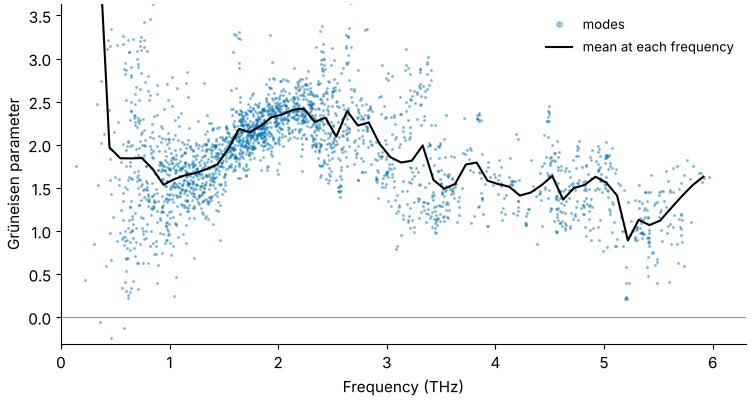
The volume Grüneisen parameters of 2,500 modes of S242 picked at random from the mesh, of which 28 lie outside the plot. A positive one softens as the crystal swells. Modes with a negative one hold 0.7% of the heat capacity at 300 K.

#### Expansion to first order

Warming at a fixed cell builds up a thermal pressure, positive in compression, whose slope with temperature is Σ c·γᵢ/V over the modes, where c is a mode's heat capacity. Letting the cell yield turns that into α = S·Σ c·γ/V. At 300 K, Cv = 2.9455 k per atom and V = 35.975 Å³ per atom, so Cv/V = 1.1304 MPa/K.

| Direction | γ, weighted by heat capacity | Thermal pressure's slope (MPa/K) | α (10⁻⁶/K) |
| --- | --- | --- | --- |
| xx | 2.202 | 2.489 | 52.96 |
| yy | 1.651 | 1.866 | 15.01 |
| zz | 2.023 | 2.287 | 26.17 |
| yz | 0.171 | 0.193 | 15.93 |
| xz | −0.116 | −0.131 | −15.49 |
| xy | 0.000 | 0.000 | −2.64 |

The first three add up to a volume coefficient of 94.1×10⁻⁶/K, and the shears are engineering strains. The tensor's principal values are 10.7, 28.1, 55.3×10⁻⁶/K. Zero-point motion alone swells the static cell by 0.49% in volume. The heat capacity at constant pressure adds T·V·α·C·α, which is 0.1757 k per atom at 300 K.

| T (K) | γ = αBV/Cv | α along a (10⁻⁶/K) | along b | along c | α volume | Volume over the static one (%) | Cp (J/(K mol of atoms)) |
| --- | --- | --- | --- | --- | --- | --- | --- |
| 30 | 2.072 | 30.40 | 10.75 | 4.48 | 45.53 | 0.550 | 11.245 |
| 40 | 2.060 | 37.56 | 14.29 | 6.52 | 58.27 | 0.603 | 14.504 |
| 50 | 2.044 | 42.13 | 16.93 | 8.23 | 67.18 | 0.665 | 16.889 |
| 75 | 2.010 | 47.79 | 21.00 | 11.10 | 79.78 | 0.851 | 20.504 |
| 100 | 1.991 | 50.10 | 23.10 | 12.64 | 85.73 | 1.059 | 22.367 |
| 125 | 1.980 | 51.23 | 24.26 | 13.51 | 88.89 | 1.278 | 23.444 |
| 150 | 1.973 | 51.86 | 24.96 | 14.03 | 90.74 | 1.502 | 24.135 |
| 200 | 1.965 | 52.49 | 25.71 | 14.59 | 92.68 | 1.962 | 24.990 |
| 250 | 1.962 | 52.79 | 26.07 | 14.86 | 93.61 | 2.428 | 25.536 |
| 300 | 1.960 | 52.95 | 26.28 | 15.02 | 94.13 | 2.897 | 25.952 |
| 350 | 1.959 | 53.05 | 26.41 | 15.11 | 94.45 | 3.369 | 26.304 |
| 400 | 1.958 | 53.11 | 26.49 | 15.17 | 94.66 | 3.841 | 26.621 |
| 450 | 1.957 | 53.16 | 26.54 | 15.21 | 94.80 | 4.315 | 26.917 |
| 500 | 1.957 | 53.19 | 26.59 | 15.24 | 94.90 | 4.789 | 27.201 |

Under 30 K the mesh is too coarse for the few modes that count. By 600 K the strain from warming has passed 1.7% in the mean or 3% in one direction, and a theory of first order gives no value.

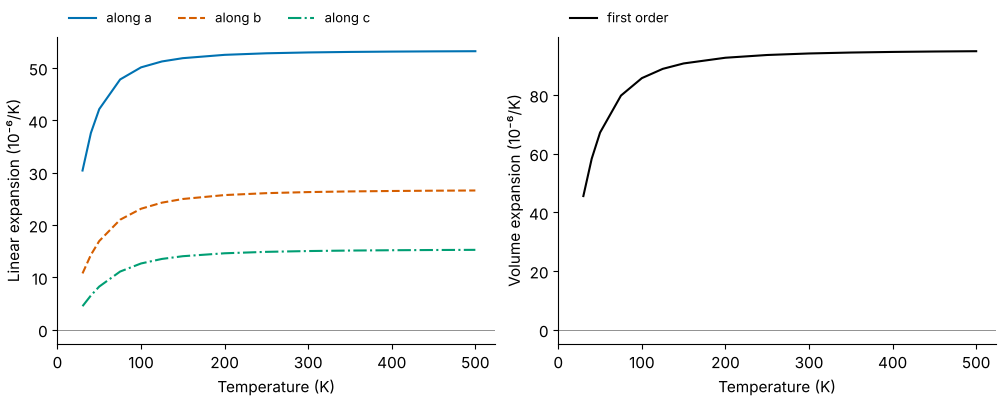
The coefficients of thermal expansion of S242, along the conventional cell's axes to first order (left) and of its volume (right). The first-order curves end before the strain from warming passes 1.7% in the mean or 3% in one direction.

#### The quasi-harmonic approximation over volume

At each of these volumes the cell's shape and the atoms were relaxed in the static potential, and the phonons were calculated again. Energies are in meV per atom, the static one being measured from the static minimum.

| Change (%) | Volume (Å³/atom) | Static energy | Static pressure (GPa) | Lowest mode (THz) | Mean (THz) | Phonons' free energy at 0 K | 300 K | 600 K | 900 K | In the fit |
| --- | --- | --- | --- | --- | --- | --- | --- | --- | --- | --- |
| −3.5 | 34.716 | 3.47 | 0.911 | 0.07i | 2.470 | 15.32 | −84.91 | −278.32 | −512.10 | no |
| −2.0 | 35.256 | 1.10 | 0.499 | 0.55i | 2.403 | 14.91 | −86.87 | −282.11 | −517.68 | no |
| −1.0 | 35.616 | 0.27 | 0.243 | 0.77i | 2.358 | 14.63 | −88.21 | −284.63 | −521.36 | no |
| 0.0 | 35.975 | 0.00 | 0.000 | 0.95i | 2.316 | 14.38 | −89.30 | −286.67 | −524.29 | no |
| 1.0 | 36.335 | 0.26 | −0.228 | 1.12i | 2.271 | 14.10 | −90.93 | −289.85 | −529.00 | no |
| 2.0 | 36.695 | 1.01 | −0.442 | 1.27i | 2.229 | 13.85 | −92.34 | −292.54 | −532.95 | no |
| 3.5 | 37.235 | 3.01 | −0.736 | 1.45i | 2.166 | 13.46 | −94.38 | −296.24 | −538.19 | no |
| 5.0 | 37.774 | 5.90 | −0.983 | 1.56i | 2.112 | 13.14 | −95.80 | −298.65 | −541.46 | no |
| 7.0 | 38.494 | 10.91 | −1.188 | 0.88i | 2.078 | 12.91 | −97.92 | −302.91 | −547.87 | no |
| 9.5 | 39.393 | 18.13 | −1.394 | 0.37i | 2.038 | 12.65 | −102.15 | −312.08 | −562.25 | no |

Modes that are imaginary or under 0.1 THz are left out of the sums, and take their entropy with them. So the fit uses the longest run of volumes round the static one in which a real lowest mode keeps a third of its frequency, the share that is left out changes by under 0.05%, the cell relaxed, and the results lie on smooth curves.

Fewer than five volumes remain, or the least free energy lies outside them even at 0 K, so this route gives no value.

#### Error bars

The first-order calculation was repeated with a supercell of 80 atoms, a mesh of 6×6×6 and strains of ±1.0%. Its lowest mode is 0.90i THz. At 300 K the two runs give the following.

| Run | α along a (10⁻⁶/K) | along b | along c | α volume | γ = αBV/Cv | Static B (GPa) | Cp (J/(K mol of atoms)) | Entropy (J/(K mol of atoms)) |
| --- | --- | --- | --- | --- | --- | --- | --- | --- |
| Main | 52.95 | 26.28 | 15.02 | 94.13 | 1.96 | 23.54 | 25.95 | 53.97 |
| Repeated | 56.28 | 20.87 | 23.61 | 100.81 | 2.10 | 23.52 | 26.10 | 54.09 |

| Value | Source | Arithmetic | Change |
| --- | --- | --- | --- |
| Volume expansion, first order (10⁻⁶/K) | supercell, mesh and strain | 100.81 − 94.13 | 6.68 |
| Grüneisen parameter, αBV/Cv | supercell, mesh and strain | 2.10 − 1.96 | 0.14 |
| Cp (J/(K mol of atoms)) | supercell, mesh and strain | 26.10 − 25.95 | 0.15 |
| Cp (J/(K mol of atoms)) | the expansion's bar | 2 × 6.68/94.13 × 1.46, which is Cp − Cv | 0.21 |
| Vibrational entropy (J/(K mol of atoms)) | supercell, mesh and strain | 54.09 − 53.97 | 0.12 |
| Static bulk modulus (GPa) | supercell, mesh and strain | 23.52 − 23.54 | −0.02 |

A value's bar is the root of the sum of the squares of its changes, and at least one in the last place that is printed.

### The polymorph's values

| At 300 K | Value | Error bar | The bar covers |
| --- | --- | --- | --- |
| Volume expansion, first order (10⁻⁶/K) | 94.1 | ±6.7 | supercell, mesh and strain |
| Grüneisen parameter, αBV/Cv | 1.96 | ±0.14 | supercell, mesh and strain |
| Cp (J/(K mol of atoms)) | 25.95 | ±0.26 | supercell, mesh and strain; the expansion's bar |
| Vibrational entropy (J/(K mol of atoms)) | 53.97 | ±0.12 | supercell, mesh and strain |
| Static bulk modulus (GPa) | 23.5 | ±0.1 | supercell, mesh and strain |
| Cp (J/(g K)) | 0.254 | ±0.003 | supercell, mesh and strain; the expansion's bar |
| Debye temperature of the hot limit, from the mean square frequency (K) | 166 | not calculated | nothing |

The linear expansion of S242 at 300 K, to first order and in 10⁻⁶/K, is:

| Run | Along a | Along b | Along c | Least principal value | Middle | Greatest |
| --- | --- | --- | --- | --- | --- | --- |
| Main | 53.0 | 26.3 | 15.0 | 10.7 | 28.1 | 55.3 |
| Repeated with other settings | 56.3 | 20.9 | 23.6 | 20.6 | 23.3 | 56.9 |

As a test, six supercells were drawn from the harmonic phonons' own distribution of displacements, with zero-point motion. This is the rms force that the harmonic constants miss in them, as a share of the whole, at the first of 100, 300 and 600 K where it passes 40%. A large share need not shift an element's mean frequency much.

| T (K) | All atoms of S242 | Mn | Br | Sr | Cs | Hg | Pb |
| --- | --- | --- | --- | --- | --- | --- | --- |
| 300 | 52% | 45% | 52% | 39% | 51% | 78% | 36% |

No bar covers anharmonicity beyond the quasi-harmonic level or the functional's error. For S242 the route over volume gave too little to compare with, so the expansion's bar lacks the two theories' difference, which may be its largest part. With the force constants interpolated between the supercell's own wave vectors, S242 has imaginary modes down to 1.03i THz, which are left out of any sum that meets them. At q = (−1/2, −1/2, 0) in the conventional cell's reciprocal axes, interpolation gives 1.03i THz, and a supercell that holds that wave vector gives 1.03i THz. So the structure may distort when cold, and values that hang on the lowest modes are unsure. The potential has no spins, so magnetic order, its heat capacity and its coupling to the lattice are left out. In S242 52% of the rms force at 300 K isn't harmonic, so its values at that temperature and above are rough. No separate long-range electric term is added to the phonons, so the splitting of longitudinal from transverse optical modes is missing at Γ and rough near it. Values above room temperature assume that the phase survives.

## Thermal conductivity of the lattice of polymorph S242

The phonons here are calculated in the learned interatomic potential that was used for the structure search.

Phonons carry heat in two ways. Each mode travels as a particle until it is scattered, which gives κ = Σ c·v·v·τ/V from its heat capacity c, group velocity v and lifetime τ. Where branches lie closer together than their widths, heat also passes between them like a wave. That second part, the coherence, comes from the terms of the Green–Kubo formula that join two different branches at one wave vector, each weighted by a Lorentzian of their difference in frequency with the sum of their widths. It is negligible in simple crystals, but its share grows with temperature, and it can dominate in large or soft cells. Both need the modes' widths, and so the cubic part of the energy.

### Polymorph S242

The structure (40 atoms in the primitive cell) is at rest in the potential, and its harmonic constants come from a supercell of 160 atoms.

#### How anharmonic it is

Six supercells were drawn at each temperature from the harmonic phonons' own distribution of displacements, with zero-point motion and without modes under 0.3 THz. The measure is the rms of the force that the harmonic constants miss, over the rms of the whole force. Perturbation theory is taken here to be rough where that passes 0.4.

| T (K) | All atoms | Mn | Br | Sr | Cs | Hg | Pb |
| --- | --- | --- | --- | --- | --- | --- | --- |
| 100 | 0.293 | 0.261 | 0.294 | 0.184 | 0.396 | 0.370 | 0.208 |
| 300 | 0.525 | 0.449 | 0.519 | 0.389 | 0.510 | 0.780 | 0.364 |
| 600 | 0.653 | 0.722 | 0.644 | 0.422 | 0.734 | 0.732 | 0.471 |

#### Third-order force constants

Each atom of the primitive cell was moved by ±0.03 Å along each axis, together with each atom within 6.89 Å of it, in a supercell of 80 atoms. That took 57,384 supercells. From the force F on a third atom, Φ = −[F(+,+) − F(+,−) − F(−,+) + F(−,−)]/(4h²), where h is the step. The constants were kept for the 35,374 ordered sets of three atoms, the first in the primitive cell, that all lie within that range of one another. They should not depend on the order of the three, and averaging over the orders changed them by 2.79%. They should also sum to zero over any one atom, since moving the whole crystal costs nothing. The cut-off breaks that rule slightly, and restoring it changed them by 2.04%.

#### Widths

A mode decays into two others, or merges with one, at a rate given by the golden rule, and its width is that rate over 2π. The sum runs over a mesh of 125 wave vectors, of which 63 are distinct, with tetrahedra for the conservation of energy. Natural isotopes add a width that doesn't depend on temperature. Widths here are full widths in THz, and a lifetime is τ = 1/(2π × width). These are the optical modes at Γ. The rule fails for a mode that is wider than its frequency, and overstates the isotopes' width in a flat branch. No separate long-range electric term is added to the phonons, so the splitting of longitudinal from transverse optical modes is missing at Γ and rough near it.

| Mode | THz | Width at 100 K | 300 K | 600 K | From isotopes | Lifetime at 300 K (ps) |
| --- | --- | --- | --- | --- | --- | --- |
| 4 | 0.48 | 0.1788 | overdamped | overdamped | 0.0000 | overdamped |
| 5 | 0.56 | 0.1230 | 0.3766 | overdamped | 0.0000 | 0.423 |
| 6 | 0.61 | 0.0880 | 0.2693 | 0.5396 | 0.0000 | 0.591 |
| 7 | 0.62 | 0.1390 | 0.4246 | overdamped | 0.0000 | 0.375 |
| 8 | 0.69 | 0.1057 | 0.3218 | 0.6446 | 0.0000 | 0.494 |
| 9 | 0.71 | 0.0472 | 0.1451 | 0.2909 | 0.0000 | 1.10 |
| 10 | 0.75 | 0.0798 | 0.2445 | 0.4901 | 0.0000 | 0.651 |
| 11 | 0.79 | 0.1249 | 0.3821 | 0.7656 | 0.0000 | 0.417 |
| 12 | 0.84 | 0.0819 | 0.2503 | 0.5014 | 0.0000 | 0.636 |
| 13 | 0.88 | 0.0683 | 0.2081 | 0.4169 | 0.0000 | 0.765 |
| 14 | 0.92 | 0.1849 | 0.5600 | overdamped | 0.0002 | 0.284 |
| 15 | 0.95 | 0.0614 | 0.1872 | 0.3750 | 0.0000 | 0.850 |
| 16 | 0.97 | 0.0501 | 0.1542 | 0.3091 | 0.0000 | 1.03 |
| 17 | 0.99 | 0.0379 | 0.1165 | 0.2335 | 0.0000 | 1.37 |
| 18 | 1.00 | 0.0466 | 0.1434 | 0.2875 | 0.0000 | 1.11 |
| 19 | 1.01 | 0.0875 | 0.2668 | 0.5345 | 0.0000 | 0.596 |
| 20 | 1.04 | 0.0650 | 0.1982 | 0.3970 | 0.0001 | 0.803 |
| 21 | 1.07 | 0.0542 | 0.1658 | 0.3323 | 0.0000 | 0.960 |
| 22 | 1.09 | 0.1669 | 0.5047 | 1.0103 | 0.0000 | 0.315 |
| 23 | 1.11 | 0.0911 | 0.2768 | 0.5543 | 0.0001 | 0.575 |
| 24 | 1.12 | 0.1096 | 0.3326 | 0.6660 | 0.0001 | 0.478 |
| 25 | 1.15 | 0.0786 | 0.2396 | 0.4800 | 0.0001 | 0.664 |
| 26 | 1.17 | 0.0998 | 0.3040 | 0.6089 | 0.0001 | 0.523 |
| 27 | 1.20 | 0.1240 | 0.3769 | 0.7547 | 0.0001 | 0.422 |
| 28 | 1.22 | 0.0642 | 0.1957 | 0.3921 | 0.0001 | 0.813 |
| 29 | 1.24 | 0.0569 | 0.1744 | 0.3496 | 0.0001 | 0.912 |
| 30 | 1.25 | 0.0618 | 0.1888 | 0.3783 | 0.0001 | 0.843 |
| 31 | 1.26 | 0.0614 | 0.1872 | 0.3750 | 0.0001 | 0.850 |
| 32 | 1.29 | 0.1128 | 0.3428 | 0.6864 | 0.0000 | 0.464 |
| 33 | 1.29 | 0.1047 | 0.3170 | 0.6345 | 0.0001 | 0.502 |
| 34 | 1.31 | 0.1255 | 0.3799 | 0.7606 | 0.0001 | 0.419 |
| 35 | 1.35 | 0.0802 | 0.2443 | 0.4893 | 0.0001 | 0.651 |
| 36 | 1.38 | 0.0965 | 0.2949 | 0.5910 | 0.0001 | 0.539 |
| 37 | 1.41 | 0.1366 | 0.4124 | 0.8254 | 0.0001 | 0.386 |
| 38 | 1.44 | 0.0586 | 0.1790 | 0.3586 | 0.0001 | 0.889 |
| 39 | 1.45 | 0.0545 | 0.1667 | 0.3342 | 0.0001 | 0.954 |
| 40 | 1.50 | 0.0917 | 0.2839 | 0.5697 | 0.0001 | 0.560 |
| 41 | 1.52 | 0.1049 | 0.3229 | 0.6474 | 0.0002 | 0.493 |
| 42 | 1.56 | 0.1031 | 0.3150 | 0.6313 | 0.0003 | 0.505 |
| 43 | 1.57 | 0.1346 | 0.4114 | 0.8245 | 0.0002 | 0.387 |
| 44 | 1.58 | 0.2149 | 0.6839 | 1.3761 | 0.0002 | 0.233 |
| 45 | 1.61 | 0.1073 | 0.3283 | 0.6578 | 0.0003 | 0.484 |
| 46 | 1.61 | 0.1175 | 0.3681 | 0.7396 | 0.0004 | 0.432 |
| 47 | 1.65 | 0.1275 | 0.3899 | 0.7815 | 0.0003 | 0.408 |
| 48 | 1.66 | 0.1190 | 0.3610 | 0.7227 | 0.0004 | 0.440 |
| 49 | 1.70 | 0.1199 | 0.3685 | 0.7390 | 0.0003 | 0.431 |
| 50 | 1.73 | 0.1009 | 0.3114 | 0.6247 | 0.0007 | 0.510 |
| 51 | 1.77 | 0.1032 | 0.3112 | 0.6228 | 0.0009 | 0.510 |
| 52 | 1.78 | 0.1408 | 0.4254 | 0.8516 | 0.0006 | 0.374 |
| 53 | 1.81 | 0.1012 | 0.3067 | 0.6142 | 0.0010 | 0.517 |
| 54 | 1.82 | 0.0915 | 0.2764 | 0.5532 | 0.0008 | 0.574 |
| 55 | 1.83 | 0.1300 | 0.3911 | 0.7825 | 0.0004 | 0.406 |
| 56 | 1.84 | 0.1067 | 0.3234 | 0.6476 | 0.0008 | 0.491 |
| 57 | 1.87 | 0.1419 | 0.4280 | 0.8564 | 0.0004 | 0.372 |
| 58 | 1.89 | 0.1170 | 0.3534 | 0.7072 | 0.0004 | 0.450 |
| 59 | 1.92 | 0.1269 | 0.3842 | 0.7692 | 0.0004 | 0.414 |
| 60 | 1.94 | 0.0777 | 0.2356 | 0.4716 | 0.0004 | 0.674 |
| 61 | 1.96 | 0.0909 | 0.2753 | 0.5512 | 0.0005 | 0.577 |
| 62 | 1.97 | 0.0928 | 0.2791 | 0.5585 | 0.0005 | 0.569 |
| 63 | 1.98 | 0.0971 | 0.2915 | 0.5830 | 0.0006 | 0.545 |
| 64 | 2.00 | 0.1005 | 0.3034 | 0.6071 | 0.0005 | 0.524 |
| 65 | 2.02 | 0.1129 | 0.3406 | 0.6816 | 0.0005 | 0.467 |
| 66 | 2.02 | 0.1139 | 0.3426 | 0.6855 | 0.0006 | 0.464 |
| 67 | 2.08 | 0.1479 | 0.4433 | 0.8867 | 0.0008 | 0.358 |
| 68 | 2.11 | 0.0855 | 0.2559 | 0.5118 | 0.0003 | 0.621 |
| 69 | 2.14 | 0.1286 | 0.3873 | 0.7749 | 0.0006 | 0.410 |
| 70 | 2.15 | 0.1103 | 0.3331 | 0.6666 | 0.0005 | 0.477 |
| 71 | 2.18 | 0.1134 | 0.3390 | 0.6778 | 0.0004 | 0.469 |
| 72 | 2.21 | 0.1116 | 0.3351 | 0.6703 | 0.0006 | 0.474 |
| 73 | 2.24 | 0.0932 | 0.2797 | 0.5594 | 0.0006 | 0.568 |
| 74 | 2.26 | 0.1007 | 0.3020 | 0.6041 | 0.0005 | 0.526 |
| 75 | 2.27 | 0.0893 | 0.2671 | 0.5341 | 0.0009 | 0.594 |
| 76 | 2.31 | 0.1467 | 0.4425 | 0.8856 | 0.0006 | 0.359 |
| 77 | 2.39 | 0.0675 | 0.2015 | 0.4030 | 0.0035 | 0.776 |
| 78 | 2.41 | 0.1185 | 0.3519 | 0.7031 | 0.0020 | 0.450 |
| 79 | 2.45 | 0.0954 | 0.2877 | 0.5759 | 0.0020 | 0.549 |
| 80 | 2.53 | 0.0866 | 0.2592 | 0.5184 | 0.0005 | 0.613 |
| 81 | 2.57 | 0.0870 | 0.2751 | 0.5534 | 0.0021 | 0.574 |
| 82 | 2.58 | 0.1309 | 0.3888 | 0.7769 | 0.0040 | 0.405 |
| 83 | 2.60 | 0.4307 | 1.3717 | overdamped | 0.0013 | 0.116 |
| 84 | 2.65 | 0.1218 | 0.3593 | 0.7175 | 0.0019 | 0.441 |
| 85 | 2.74 | 0.1122 | 0.3375 | 0.6753 | 0.0019 | 0.469 |
| 86 | 2.81 | 0.2550 | 0.7660 | 1.5324 | 0.0010 | 0.208 |
| 87 | 2.86 | 0.2139 | 0.6442 | 1.2890 | 0.0005 | 0.247 |
| 88 | 2.99 | 0.1809 | 0.5511 | 1.1042 | 0.0006 | 0.288 |
| 89 | 3.01 | 0.1287 | 0.3823 | 0.7640 | 0.0025 | 0.414 |
| 90 | 3.18 | 0.0793 | 0.2395 | 0.4794 | 0.0005 | 0.663 |
| 91 | 3.24 | 0.0826 | 0.2454 | 0.4903 | 0.0004 | 0.648 |
| 92 | 3.29 | 0.2765 | 0.8363 | 1.6743 | 0.0011 | 0.190 |
| 93 | 3.32 | 0.0714 | 0.2161 | 0.4328 | 0.0015 | 0.731 |
| 94 | 3.34 | 0.9208 | 2.7725 | overdamped | 0.0010 | 0.0574 |
| 95 | 3.37 | 0.1356 | 0.4087 | 0.8181 | 0.0021 | 0.387 |
| 96 | 3.40 | 0.2275 | 0.6758 | 1.3506 | 0.0034 | 0.234 |
| 97 | 3.46 | 0.0802 | 0.2423 | 0.4851 | 0.0021 | 0.651 |
| 98 | 3.50 | 0.0936 | 0.2810 | 0.5623 | 0.0017 | 0.563 |
| 99 | 3.63 | 0.2006 | 0.5977 | 1.1947 | 0.0002 | 0.266 |
| 100 | 3.76 | 0.1412 | 0.4240 | 0.8483 | 0.0002 | 0.375 |
| 101 | 3.79 | 0.6480 | 1.9457 | overdamped | 0.0026 | 0.0817 |
| 102 | 4.12 | 0.0768 | 0.2288 | 0.4573 | 0.0010 | 0.693 |
| 103 | 4.30 | 0.7044 | 1.9986 | 3.9753 | 0.0000 | 0.0796 |
| 104 | 4.46 | 0.1073 | 0.3181 | 0.6356 | 0.0023 | 0.497 |
| 105 | 4.51 | 0.1867 | 0.5477 | 1.0932 | 0.0004 | 0.290 |
| 106 | 4.52 | 0.4728 | 1.4038 | 2.8049 | 0.0021 | 0.113 |
| 107 | 4.59 | 1.1003 | 3.2548 | overdamped | 0.0027 | 0.0489 |
| 108 | 4.63 | 0.1399 | 0.4102 | 0.8185 | 0.0011 | 0.387 |
| 109 | 4.68 | 0.0837 | 0.2438 | 0.4863 | 0.0028 | 0.645 |
| 110 | 4.71 | 0.1413 | 0.4059 | 0.8084 | 0.0026 | 0.390 |
| 111 | 4.73 | 0.0749 | 0.2182 | 0.4351 | 0.0022 | 0.722 |
| 112 | 4.81 | 0.1936 | 0.5843 | 1.1696 | 0.0008 | 0.272 |
| 113 | 4.82 | 0.1103 | 0.3152 | 0.6274 | 0.0023 | 0.501 |
| 114 | 4.83 | 0.0658 | 0.1917 | 0.3823 | 0.0015 | 0.824 |
| 115 | 4.93 | 0.0735 | 0.2080 | 0.4136 | 0.0021 | 0.758 |
| 116 | 4.98 | 0.1632 | 0.4881 | 0.9762 | 0.0005 | 0.326 |
| 117 | 5.00 | 0.0994 | 0.2805 | 0.5577 | 0.0013 | 0.565 |
| 118 | 5.11 | 0.0941 | 0.2630 | 0.5222 | 0.0013 | 0.602 |
| 119 | 5.15 | 0.3921 | 1.1440 | 2.2817 | 0.0002 | 0.139 |
| 120 | 5.29 | 0.0745 | 0.2205 | 0.4405 | 0.0059 | 0.703 |

Over the whole mesh at 300 K, with the branches numbered by frequency and the means weighted by heat capacity:

| Branch | Mean THz | Heat capacity (kJ/(m³ K)) | Mean speed (km/s) | Mean width (THz) | Particle conductivity (mW/(m K)) |
| --- | --- | --- | --- | --- | --- |
| 1 | 0.30 | 6.4 | 1.527 | 0.2873 | 5.3 |
| 2 | 0.41 | 9.5 | 0.585 | 0.2973 | 2.2 |
| 3 | 0.50 | 9.5 | 0.400 | 0.2944 | 0.5 |
| 4 | 0.54 | 9.6 | 0.356 | 0.2805 | 0.4 |
| 5 | 0.59 | 9.6 | 0.352 | 0.2671 | 0.3 |
| 6 | 0.63 | 9.6 | 0.295 | 0.2683 | 0.2 |
| 7 | 0.67 | 9.6 | 0.309 | 0.2458 | 0.3 |
| 8 | 0.70 | 9.6 | 0.290 | 0.2519 | 0.3 |
| 9 | 0.73 | 9.6 | 0.259 | 0.2559 | 0.2 |
| 10 | 0.76 | 9.6 | 0.263 | 0.2502 | 0.2 |
| 11 | 0.79 | 9.6 | 0.273 | 0.2750 | 0.2 |
| 12 | 0.82 | 9.6 | 0.277 | 0.2752 | 0.2 |
| 13 | 0.86 | 9.6 | 0.260 | 0.2897 | 0.2 |
| 14 | 0.89 | 9.6 | 0.245 | 0.3201 | 0.1 |
| 15 | 0.92 | 9.6 | 0.265 | 0.3202 | 0.1 |
| 16 | 0.95 | 9.6 | 0.228 | 0.3005 | 0.1 |
| 17 | 0.97 | 9.6 | 0.193 | 0.2973 | 0.1 |
| 18 | 1.00 | 9.6 | 0.223 | 0.3013 | 0.1 |
| 19 | 1.02 | 9.6 | 0.204 | 0.2989 | 0.1 |
| 20 | 1.04 | 9.6 | 0.184 | 0.2922 | 0.1 |
| 21 | 1.07 | 9.6 | 0.215 | 0.2865 | 0.1 |
| 22 | 1.09 | 9.6 | 0.184 | 0.3086 | 0.1 |
| 23 | 1.12 | 9.6 | 0.228 | 0.2720 | 0.1 |
| 24 | 1.15 | 9.6 | 0.230 | 0.3071 | 0.1 |
| 25 | 1.17 | 9.6 | 0.226 | 0.3039 | 0.1 |
| 26 | 1.20 | 9.6 | 0.238 | 0.2970 | 0.1 |
| 27 | 1.23 | 9.6 | 0.236 | 0.2908 | 0.1 |
| 28 | 1.26 | 9.6 | 0.234 | 0.2973 | 0.1 |
| 29 | 1.28 | 9.6 | 0.298 | 0.2827 | 0.2 |
| 30 | 1.31 | 9.6 | 0.312 | 0.2873 | 0.2 |
| 31 | 1.34 | 9.6 | 0.356 | 0.2972 | 0.3 |
| 32 | 1.36 | 9.6 | 0.316 | 0.2842 | 0.2 |
| 33 | 1.39 | 9.6 | 0.325 | 0.2988 | 0.2 |
| 34 | 1.41 | 9.6 | 0.302 | 0.2961 | 0.2 |
| 35 | 1.44 | 9.6 | 0.371 | 0.3029 | 0.3 |
| 36 | 1.47 | 9.6 | 0.407 | 0.3002 | 0.4 |
| 37 | 1.49 | 9.5 | 0.386 | 0.3174 | 0.3 |
| 38 | 1.52 | 9.5 | 0.301 | 0.3158 | 0.2 |
| 39 | 1.55 | 9.5 | 0.315 | 0.3276 | 0.2 |
| 40 | 1.57 | 9.5 | 0.267 | 0.3386 | 0.2 |
| 41 | 1.59 | 9.5 | 0.252 | 0.3717 | 0.1 |
| 42 | 1.61 | 9.5 | 0.237 | 0.3639 | 0.1 |
| 43 | 1.64 | 9.5 | 0.232 | 0.3326 | 0.1 |
| 44 | 1.65 | 9.5 | 0.217 | 0.3317 | 0.1 |
| 45 | 1.67 | 9.5 | 0.217 | 0.3194 | 0.1 |
| 46 | 1.69 | 9.5 | 0.244 | 0.3319 | 0.1 |
| 47 | 1.71 | 9.5 | 0.198 | 0.3507 | 0.1 |
| 48 | 1.73 | 9.5 | 0.189 | 0.3318 | 0.1 |
| 49 | 1.75 | 9.5 | 0.176 | 0.3334 | 0.1 |
| 50 | 1.77 | 9.5 | 0.176 | 0.3209 | 0.1 |
| 51 | 1.79 | 9.5 | 0.175 | 0.3246 | 0.1 |
| 52 | 1.81 | 9.5 | 0.176 | 0.3297 | 0.1 |
| 53 | 1.83 | 9.5 | 0.209 | 0.3373 | 0.1 |
| 54 | 1.85 | 9.5 | 0.221 | 0.3190 | 0.1 |
| 55 | 1.86 | 9.5 | 0.217 | 0.3208 | 0.1 |
| 56 | 1.89 | 9.5 | 0.221 | 0.3333 | 0.1 |
| 57 | 1.91 | 9.5 | 0.237 | 0.3328 | 0.1 |
| 58 | 1.93 | 9.5 | 0.254 | 0.3492 | 0.1 |
| 59 | 1.95 | 9.5 | 0.280 | 0.3510 | 0.1 |
| 60 | 1.98 | 9.5 | 0.268 | 0.3441 | 0.1 |
| 61 | 2.00 | 9.5 | 0.266 | 0.3506 | 0.1 |
| 62 | 2.02 | 9.5 | 0.265 | 0.3632 | 0.1 |
| 63 | 2.05 | 9.5 | 0.298 | 0.3594 | 0.1 |
| 64 | 2.07 | 9.5 | 0.302 | 0.3617 | 0.2 |
| 65 | 2.10 | 9.5 | 0.332 | 0.3618 | 0.2 |
| 66 | 2.12 | 9.5 | 0.317 | 0.3536 | 0.2 |
| 67 | 2.15 | 9.5 | 0.330 | 0.3487 | 0.2 |
| 68 | 2.17 | 9.5 | 0.334 | 0.3495 | 0.2 |
| 69 | 2.20 | 9.5 | 0.323 | 0.3394 | 0.2 |
| 70 | 2.22 | 9.5 | 0.335 | 0.3276 | 0.2 |
| 71 | 2.25 | 9.5 | 0.280 | 0.3368 | 0.1 |
| 72 | 2.28 | 9.5 | 0.280 | 0.3363 | 0.1 |
| 73 | 2.30 | 9.5 | 0.290 | 0.3319 | 0.2 |
| 74 | 2.33 | 9.5 | 0.261 | 0.3403 | 0.1 |
| 75 | 2.35 | 9.5 | 0.252 | 0.3529 | 0.1 |
| 76 | 2.38 | 9.5 | 0.259 | 0.3857 | 0.1 |
| 77 | 2.41 | 9.5 | 0.219 | 0.3880 | 0.1 |
| 78 | 2.43 | 9.5 | 0.233 | 0.3807 | 0.1 |
| 79 | 2.46 | 9.5 | 0.283 | 0.3810 | 0.2 |
| 80 | 2.51 | 9.5 | 0.308 | 0.4183 | 0.1 |
| 81 | 2.55 | 9.5 | 0.234 | 0.4812 | 0.1 |
| 82 | 2.57 | 9.5 | 0.412 | 0.5105 | 0.2 |
| 83 | 2.61 | 9.5 | 0.367 | 0.5470 | 0.2 |
| 84 | 2.64 | 9.5 | 0.444 | 0.5445 | 0.3 |
| 85 | 2.71 | 9.4 | 0.395 | 0.4765 | 0.2 |
| 86 | 2.76 | 9.4 | 0.413 | 0.4455 | 0.3 |
| 87 | 2.83 | 9.4 | 0.645 | 0.4771 | 0.6 |
| 88 | 2.90 | 9.4 | 0.862 | 0.5671 | 1.3 |
| 89 | 2.96 | 9.4 | 1.030 | 0.5423 | 2.0 |
| 90 | 3.02 | 9.4 | 0.655 | 0.6071 | 0.7 |
| 91 | 3.08 | 9.4 | 0.877 | 0.5525 | 1.3 |
| 92 | 3.13 | 9.4 | 0.649 | 0.7173 | 0.5 |
| 93 | 3.20 | 9.4 | 0.591 | 0.7920 | 0.4 |
| 94 | 3.26 | 9.4 | 0.588 | 0.7397 | 0.4 |
| 95 | 3.31 | 9.4 | 0.614 | 0.7257 | 0.5 |
| 96 | 3.37 | 9.4 | 0.684 | 0.5029 | 0.7 |
| 97 | 3.42 | 9.4 | 0.635 | 0.3939 | 0.7 |
| 98 | 3.47 | 9.4 | 0.526 | 0.4007 | 0.6 |
| 99 | 3.53 | 9.3 | 0.497 | 0.3760 | 0.4 |
| 100 | 3.58 | 9.3 | 0.491 | 0.3565 | 0.5 |
| 101 | 3.72 | 9.3 | 1.233 | 0.6547 | 2.1 |
| 102 | 3.89 | 9.3 | 1.286 | 0.6474 | 3.7 |
| 103 | 4.03 | 9.3 | 1.433 | 0.8785 | 3.2 |
| 104 | 4.17 | 9.2 | 1.205 | 1.2047 | 1.1 |
| 105 | 4.32 | 9.2 | 0.707 | 1.3646 | 0.3 |
| 106 | 4.47 | 9.2 | 0.594 | 0.9842 | 0.5 |
| 107 | 4.53 | 9.2 | 0.332 | 1.1319 | 0.1 |
| 108 | 4.60 | 9.2 | 0.364 | 0.9736 | 0.1 |
| 109 | 4.68 | 9.2 | 0.518 | 1.4365 | 0.3 |
| 110 | 4.75 | 9.1 | 0.539 | 0.8169 | 0.3 |
| 111 | 4.81 | 9.1 | 0.497 | 0.7124 | 0.2 |
| 112 | 4.87 | 9.1 | 0.516 | 0.7533 | 0.3 |
| 113 | 4.96 | 9.1 | 0.527 | 0.5417 | 0.3 |
| 114 | 5.02 | 9.1 | 0.497 | 0.5522 | 0.3 |
| 115 | 5.16 | 9.1 | 0.858 | 0.4269 | 1.4 |
| 116 | 5.31 | 9.0 | 0.680 | 0.3681 | 1.1 |
| 117 | 5.41 | 9.0 | 1.087 | 0.4601 | 1.6 |
| 118 | 5.48 | 9.0 | 1.089 | 0.4180 | 1.7 |
| 119 | 5.54 | 9.0 | 1.088 | 0.5339 | 1.3 |
| 120 | 5.64 | 9.0 | 1.285 | 0.4867 | 2.3 |

The heat capacity comes to 1.13 MJ/(m³ K), and the last column to 0.0540 W/(m K). The mean mode moves at 0.42 km/s and has a width of 0.43 THz, against a mean spacing between branches of 5.96/120 = 0.050 THz. Weighted by the particle conductivity, the median speed is 1.14 km/s, the median lifetime 0.50 ps and the median mean free path 0.50 nm.

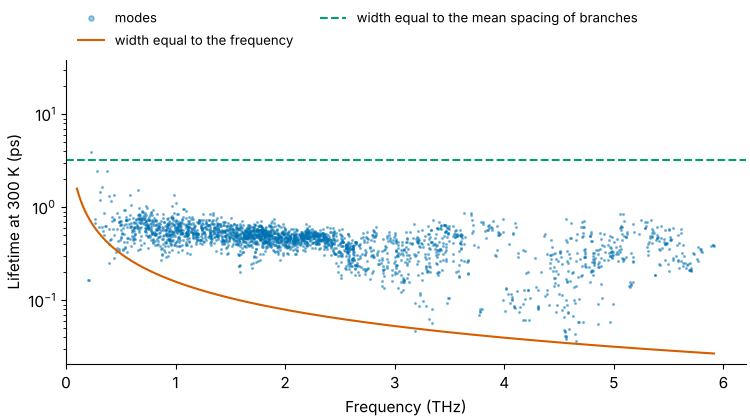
The lifetimes at 300 K of 2,500 modes of S242, picked at random from the mesh's distinct wave vectors. Modes below the dashed line overlap their neighbours, as do some above it where branches crowd. Below the solid line a mode would hardly oscillate, and 6 of those drawn lie there.

#### The conductivity

Conductivities are in W/(m K). x, y and z are the Cartesian axes in which the conventional cell's unit vectors are a = (−1.000, 0.000, 0.000), b = (−0.002, −0.009, −1.000), c = (−0.003, −1.000, −0.001).

| T (K) | xx | yy | zz | yz | xz | xy | Mean as particles | Mean between branches | Mean in total | Width ÷ frequency, capped at 100%, mean by heat capacity |
| --- | --- | --- | --- | --- | --- | --- | --- | --- | --- | --- |
| 50 | 0.536 | 0.291 | 0.351 | 0.017 | −0.026 | −0.003 | 0.182 | 0.211 | 0.393 | 3.9% |
| 100 | 0.551 | 0.318 | 0.374 | 0.014 | −0.015 | −0.002 | 0.134 | 0.280 | 0.414 | 7.5% |
| 150 | 0.503 | 0.306 | 0.359 | 0.012 | −0.011 | −0.002 | 0.100 | 0.289 | 0.389 | 11.1% |
| 200 | 0.461 | 0.292 | 0.341 | 0.011 | −0.009 | −0.001 | 0.078 | 0.286 | 0.365 | 14.8% |
| 300 | 0.401 | 0.270 | 0.313 | 0.010 | −0.007 | −0.001 | 0.054 | 0.274 | 0.328 | 21.9% |
| 400 | 0.361 | 0.253 | 0.292 | 0.009 | −0.006 | 0.000 | 0.041 | 0.261 | 0.302 | 29.0% |
| 500 | 0.332 | 0.240 | 0.275 | 0.008 | −0.006 | 0.000 | 0.033 | 0.249 | 0.282 | 35.8% |
| 600 | 0.309 | 0.228 | 0.260 | 0.008 | −0.005 | 0.000 | 0.028 | 0.238 | 0.266 | 42.3% |
| 750 | 0.281 | 0.213 | 0.241 | 0.007 | −0.005 | 0.000 | 0.022 | 0.223 | 0.245 | 51.4% |
| 900 | 0.259 | 0.200 | 0.225 | 0.007 | −0.004 | 0.000 | 0.018 | 0.210 | 0.228 | 59.6% |

At 300 K the principal values are 0.268, 0.314 and 0.402, and the terms between branches give 84% of the mean. From 300 to 600 K the mean goes as T to the power −0.30, where particles with a classical heat capacity would give −1. The value at 50 K hangs on few modes, and is the least sure.

With the heat capacity C, the mean conductivity gives the diffusivity κ/C, which sets how fast a change of temperature spreads, and the effusivity √(κC), which sets how much heat a surface takes up.

| T (K) | κ (W/(m K)) | C (MJ/(m³ K)) | Diffusivity (mm²/s) | Effusivity (W √s/(m² K)) |
| --- | --- | --- | --- | --- |
| 100 | 0.414 | 1.01 | 0.409 | 650 |
| 300 | 0.328 | 1.13 | 0.290 | 610 |
| 600 | 0.266 | 1.14 | 0.232 | 550 |

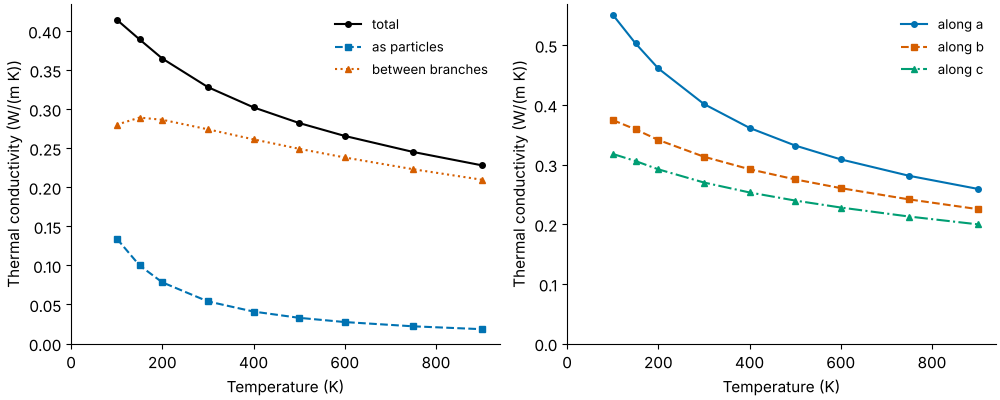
The lattice's thermal conductivity of S242, from the first run (on a mesh, with Lorentzian lines), as the mean over directions with its two parts (left), and in total along the conventional cell's axes (right).

#### Which phonons carry it

| Frequency (THz) | Particle conductivity at 300 K (mW/(m K)) |
| --- | --- |
| 0.00 to 0.30 | 5.8 |
| 0.30 to 0.59 | 2.7 |
| 0.59 to 0.89 | 1.8 |
| 0.89 to 1.19 | 1.3 |
| 1.19 to 1.48 | 2.5 |
| 1.48 to 1.78 | 1.8 |
| 1.78 to 2.07 | 1.5 |
| 2.07 to 2.37 | 1.9 |
| 2.37 to 2.67 | 1.3 |
| 2.67 to 2.96 | 2.6 |
| 2.96 to 3.26 | 5.1 |
| 3.26 to 3.56 | 3.1 |
| 3.56 to 3.85 | 3.8 |
| 3.85 to 4.15 | 5.9 |
| 4.15 to 4.44 | 1.2 |
| 4.44 to 4.74 | 0.9 |
| 4.74 to 5.04 | 1.2 |
| 5.04 to 5.33 | 3.0 |
| 5.33 to 5.63 | 5.6 |
| 5.63 to 5.93 | 0.9 |

| Mean free path up to (nm) | Share of the particle conductivity |
| --- | --- |
| 0.060 | 0.6% |
| 0.12 | 5.3% |
| 0.24 | 22.0% |
| 0.48 | 48.4% |
| 0.96 | 73.1% |
| 1.9 | 91.2% |
| 3.9 | 94.4% |
| 7.7 | 97.2% |

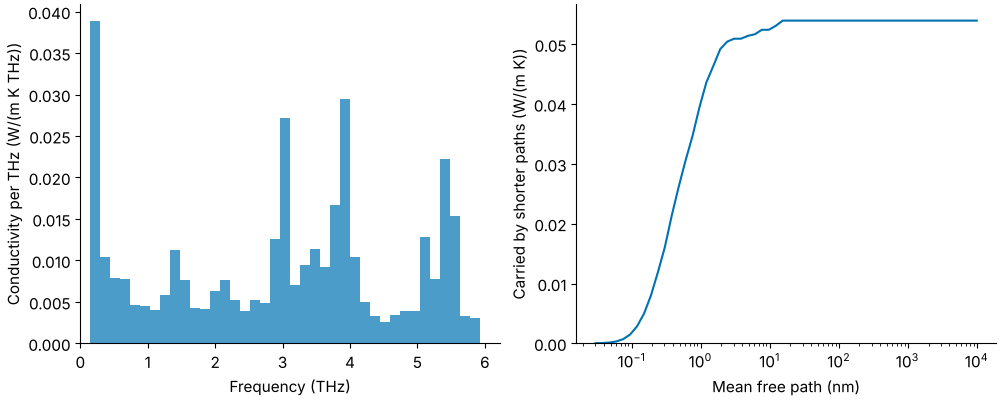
Which phonons of S242 carry the particle part of the conductivity at 300 K, by frequency (left) and accumulated over mean free path (right). Half of it comes from under 3.1 THz, and half from paths shorter than 0.50 nm.

Walls a distance L apart add a rate of about v/L to each mode. This is the mean conductivity with them, taking the terms between branches as unchanged, beside that of an isotopically pure crystal.

| T (K) | Large crystal | L = 10 nm | L = 30 nm | L = 100 nm | L = 1,000 nm | No isotopes |
| --- | --- | --- | --- | --- | --- | --- |
| 100 | 0.414 | 0.389 | 0.403 | 0.410 | 0.414 | 0.415 |
| 300 | 0.328 | 0.324 | 0.326 | 0.327 | 0.328 | 0.328 |
| 600 | 0.266 | 0.264 | 0.265 | 0.265 | 0.266 | 0.266 |

#### Convergence

At 300 K, as means over directions in W/(m K):

| Run | Wave vectors | Range of the constants (Å) | As particles | Between branches | Total |
| --- | --- | --- | --- | --- | --- |
| Main | 125 | 6.89 | 0.054 | 0.274 | 0.328 |
| Coarser mesh | 36 | 6.89 | 0.047 | 0.291 | 0.338 |
| Coarser mesh and shorter range | 36 | 5.65 | 0.049 | 0.293 | 0.342 |

The runs' differences give an error bar on the mean at 300 K. Where the finer mesh gives more, what a mesh misses is taken to go as its spacing.

| Source | Arithmetic | Change (W/(m K)) |
| --- | --- | --- |
| Mesh | 0.338 − 0.328 | 0.010 |
| Range of the constants | 0.342 − 0.338 | 0.004 |

The root of the sum of their squares is 0.011 W/(m K).

A finite mesh misses the longest sound waves, and relaxation times treat collisions that keep the crystal momentum as if they resisted the flow. Both tend to make the value too low, and leaving out four-phonon scattering and defects makes it too high.

### The polymorph's values

At 300 K the mean is 0.328 ± 0.011 W/(m K). That bar is the mean's alone, and covers the mesh and the range of the third-order constants, but those constants weren't tested against DFT for S242. It doesn't cover the harmonic supercell's size, four-phonon scattering, the shift of frequencies with temperature or defects, which may matter more.

At 300 K S242 conducts 0.401, 0.313 and 0.270 W/(m K) along its conventional axes a, b and c. Half of its particle part comes from mean free paths under 0.50 nm, and grains of 30 nm would bring the mean down to 0.326 W/(m K).

In S242 the modes' widths at 300 K average 22% of their frequencies, counting none as over 100%, and modes wider than their frequency hold 0.4% of the heat capacity. The theory takes the widths to be small, so the value is far rougher than its bar. With the force constants interpolated between the supercell's own wave vectors, S242 has imaginary modes down to 1.03i THz, which are left out of any sum that meets them. At q = (−1/2, −1/2, 0) in the conventional cell's reciprocal axes, interpolation gives 1.03i THz, and a supercell that holds that wave vector gives 1.03i THz. So the structure may distort when cold, and values that hang on the lowest modes are unsure. The potential has no spins, so magnetic order, its heat capacity and its coupling to the lattice are left out. In S242 52% of the rms force at 300 K isn't harmonic, so its values at that temperature and above are rough. No separate long-range electric term is added to the phonons, so the splitting of longitudinal from transverse optical modes is missing at Γ and rough near it. The values are for a perfect crystal, and assume that the phase survives at each temperature.

The terms between branches here have Lorentzian lines, which overstate the pairs of modes that lie far apart in frequency. A rough test took the modes as damped oscillators instead, with 16 wave vectors, a small supercell and the widths found before. At 300 K it lowers the mean conductivity of S242 by 7%, or 8% in the worst direction. So the values with Lorentzians are probably too high by about that much, which their bars don't cover.

Further known sources of error: the Lorentzian lines, which overstate the terms between branches; the mesh of k-points or wave vectors.

## Inelastic neutron scattering of polymorph S242

The phonons here are calculated in the learned interatomic potential that was used for the structure search.

A neutron that creates a phonon loses that phonon's energy, so the scattering at each momentum transfer Q maps the spectrum. For one mode of angular frequency ω and eigenvector e, the strength is |Σ b·exp(−Q·U·Q/2)·(Q·e)/√m|²·(n + 1)·ħ/(2ω). Σ runs over the primitive cell's N atoms, b is the natural element's coherent scattering length in pymatgen's table, U the atom's mean square displacement, m its mass and n the mode's occupation. The dynamical matrix is taken at Q with the atoms' positions in its phases, so e already holds the phase factor through which the atoms interfere. S(Q, E) is the sum of the strengths in an energy bin, averaged over the directions of Q, and divided by N and by the bin's width. Modes under 0.1 THz are left out.

### Polymorph S242

The phonons are the learned potential's, from a supercell of 160 atoms. In each of 40 shells of Q, 0.25 1/Å thick, 100 vectors were drawn at random. The table gives S(Q, E) in thousandths of fm² per meV and atom, averaged over ranges of Q in 1/Å. Empty rows are skipped. Below the optical modes the scattering comes from few of the vectors, and is the least sure. Warming fills the low modes, but its thermal factor also weakens every one-phonon line, so the warm spectrum can lie under the cold one at high energies.

| Energy (meV) | 20 K, Q 0 to 2 | 20 K, Q 2 to 4 | 20 K, Q 4 to 6 | 20 K, Q 6 to 8 | 20 K, Q 8 to 10 | 300 K, Q 2 to 10 |
| --- | --- | --- | --- | --- | --- | --- |
| 0.0 to 0.6 | 1.2 | 4.0 | 25.3 | 196.0 | 113.9 | 202.3 |
| 0.6 to 1.3 | 14.9 | 64.0 | 145.6 | 318.2 | 644.7 | 654.7 |
| 1.3 to 1.9 | 16.4 | 160.7 | 384.3 | 611.5 | 897.1 | 1100.9 |
| 1.9 to 2.6 | 25.4 | 210.3 | 529.4 | 974.4 | 1344.8 | 1274.8 |
| 2.6 to 3.2 | 27.6 | 236.9 | 557.4 | 1011.5 | 1478.7 | 1235.4 |
| 3.2 to 3.8 | 19.6 | 174.2 | 412.3 | 748.1 | 1040.1 | 815.4 |
| 3.8 to 4.5 | 22.6 | 175.2 | 441.8 | 742.0 | 1077.2 | 768.4 |
| 4.5 to 5.1 | 17.1 | 134.0 | 354.7 | 617.3 | 856.3 | 583.8 |
| 5.1 to 5.8 | 15.1 | 116.4 | 293.5 | 525.5 | 754.1 | 475.1 |
| 5.8 to 6.4 | 15.2 | 115.7 | 294.7 | 488.4 | 720.2 | 433.9 |
| 6.4 to 7.1 | 17.7 | 131.1 | 334.1 | 559.2 | 807.6 | 444.0 |
| 7.1 to 7.7 | 19.0 | 131.4 | 333.7 | 580.8 | 830.9 | 410.8 |
| 7.7 to 8.3 | 14.1 | 100.8 | 265.6 | 453.0 | 655.3 | 300.7 |
| 8.3 to 9.0 | 11.8 | 78.6 | 203.4 | 362.8 | 509.2 | 215.5 |
| 9.0 to 9.6 | 11.2 | 73.6 | 190.2 | 339.7 | 467.7 | 188.7 |
| 9.6 to 10.3 | 10.4 | 68.7 | 179.1 | 309.0 | 444.1 | 174.6 |
| 10.3 to 10.9 | 8.2 | 50.0 | 131.8 | 232.2 | 342.8 | 141.4 |
| 10.9 to 11.5 | 4.8 | 31.0 | 79.9 | 142.4 | 205.3 | 85.0 |
| 11.5 to 12.2 | 3.9 | 24.6 | 62.8 | 119.2 | 160.2 | 68.1 |
| 12.2 to 12.8 | 4.5 | 27.6 | 71.9 | 132.5 | 189.1 | 80.0 |
| 12.8 to 13.5 | 3.9 | 25.4 | 66.5 | 115.7 | 180.5 | 73.5 |
| 13.5 to 14.1 | 4.3 | 26.6 | 69.5 | 118.9 | 181.3 | 73.7 |
| 14.1 to 14.7 | 4.8 | 25.3 | 60.1 | 120.7 | 184.5 | 70.7 |
| 14.7 to 15.4 | 2.1 | 11.0 | 31.5 | 52.7 | 84.6 | 30.4 |
| 15.4 to 16.0 | 1.2 | 7.2 | 18.3 | 32.1 | 47.5 | 15.6 |
| 16.0 to 16.7 | 1.7 | 9.3 | 21.8 | 40.7 | 57.3 | 19.0 |
| 16.7 to 17.3 | 1.3 | 6.8 | 16.0 | 32.6 | 48.3 | 14.4 |
| 17.3 to 18.0 | 1.3 | 6.0 | 15.8 | 30.7 | 41.4 | 13.1 |
| 18.0 to 18.6 | 1.8 | 9.8 | 28.1 | 45.0 | 68.6 | 21.9 |
| 18.6 to 19.2 | 2.9 | 15.9 | 36.7 | 69.6 | 99.3 | 30.7 |
| 19.2 to 19.9 | 2.7 | 15.7 | 36.2 | 71.1 | 104.3 | 32.4 |
| 19.9 to 20.5 | 2.4 | 13.6 | 33.9 | 63.4 | 87.0 | 29.4 |
| 20.5 to 21.2 | 1.8 | 11.0 | 28.8 | 54.1 | 80.9 | 24.7 |
| 21.2 to 21.8 | 0.8 | 5.0 | 13.8 | 22.7 | 30.6 | 9.8 |
| 21.8 to 22.4 | 1.9 | 10.3 | 28.2 | 41.6 | 69.7 | 19.9 |
| 22.4 to 23.1 | 1.3 | 8.0 | 19.4 | 34.8 | 52.0 | 15.1 |
| 23.1 to 23.7 | 0.6 | 5.1 | 11.8 | 21.7 | 32.6 | 9.7 |
| 23.7 to 24.4 | 0.2 | 2.1 | 5.2 | 8.3 | 13.5 | 4.1 |
| 24.4 to 25.0 | 0.0 | 0.2 | 0.8 | 1.2 | 1.7 | 0.6 |

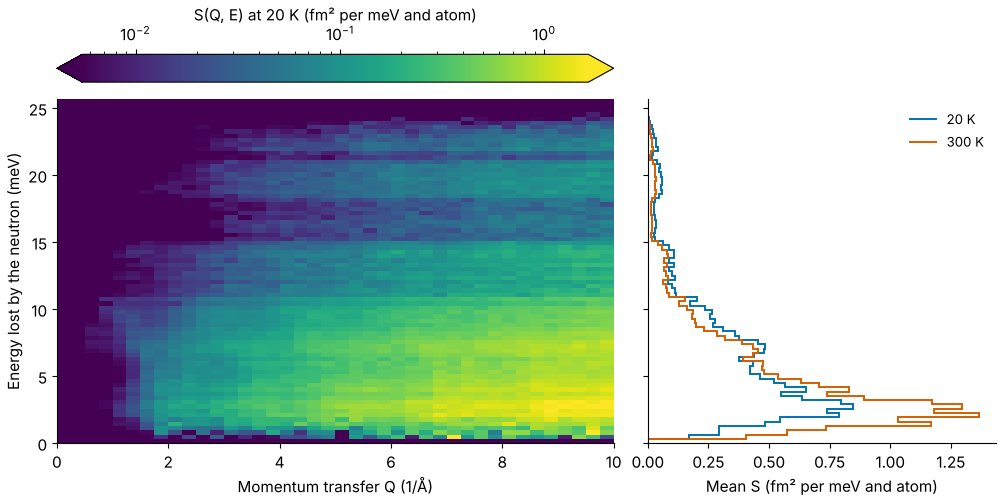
The coherent one-phonon scattering by a powder of S242 at 20 K (left, on a logarithmic scale), and its mean over Q from 2 to 10 1/Å at two temperatures (right). The speckle comes from sampling 100 vectors in each shell of Q.

These are the peaks of the mean spectrum at 20 K. A peak is a bin, 0.32 meV wide, that stands over three combined standard errors above the dip between it and any higher one. The search starts after the first bin that lies wholly above 0.1 THz, and at most the ten highest are listed.

| Energy (meV) | THz | S (fm² per meV and atom) | Standard error of S over ten batches of directions |
| --- | --- | --- | --- |
| 2.7 | 0.66 | 0.8471 | ±0.0107 |
| 4.0 | 0.97 | 0.6512 | ±0.0094 |
| 7.2 | 1.74 | 0.4841 | ±0.0071 |
| 10.7 | 2.60 | 0.2046 | ±0.0038 |
| 12.3 | 2.99 | 0.1129 | ±0.0029 |
| 13.3 | 3.22 | 0.1083 | ±0.0023 |
| 13.9 | 3.37 | 0.1091 | ±0.0034 |
| 16.5 | 3.99 | 0.0324 | ±0.0015 |
| 18.8 | 4.54 | 0.0572 | ±0.0019 |
| 22.0 | 5.31 | 0.0400 | ±0.0016 |

### Limits

As a test, six supercells were drawn from the harmonic phonons' own distribution of displacements, with zero-point motion. This is the rms force that the harmonic constants miss in them, as a share of the whole, at the first of 100, 300 and 600 K where it passes 40%. A large share need not shift an element's mean frequency much.

| T (K) | All atoms of S242 | Mn | Br | Sr | Cs | Hg | Pb |
| --- | --- | --- | --- | --- | --- | --- | --- |
| 300 | 52% | 45% | 52% | 39% | 51% | 78% | 36% |

The bars cover the sampling alone. Incoherent scattering, absorption, scattering by several phonons and the modes' widths are left out, as is which Q and E an instrument can reach. With the force constants interpolated between the supercell's own wave vectors, S242 has imaginary modes down to 1.03i THz, which are left out of any sum that meets them. At q = (−1/2, −1/2, 0) in the conventional cell's reciprocal axes, interpolation gives 1.03i THz, and a supercell that holds that wave vector gives 1.03i THz. So the structure may distort when cold, and values that hang on the lowest modes are unsure. In S242 52% of the rms force at 300 K isn't harmonic, so its values at that temperature and above are rough. No separate long-range electric term is added to the phonons, so the splitting of longitudinal from transverse optical modes is missing at Γ and rough near it. Neutrons are strongly absorbed by natural Hg, and that absorption is left out. The potential has no spins, and magnetic scattering is left out.

## Powder patterns and thermal motion of polymorph S242

DFT here is VASP in r²SCAN+rVV10.

The phonons here are calculated in the learned interatomic potential that was used for the structure search.

A powder pattern is how a laboratory would recognise the phase. The lines' places follow from the cell by Bragg's law, λ = 2d sin θ, and their strengths from the structure factor F = Σ f·exp(−2π² g·U·g)·exp(2πi g·r), summed over the atoms. Here g is the reciprocal vector of length 1/d, r an atom's place, U its tensor of mean square displacements, and f its scattering strength. For X-rays f starts at the atomic number and falls with sin θ/λ, and for neutrons it's a fixed length, which doesn't grow with the atomic number. Both come from standard tables for neutral, natural atoms. The wavelength is set to λ = 1.5406 Å (copper Kα₁) throughout.

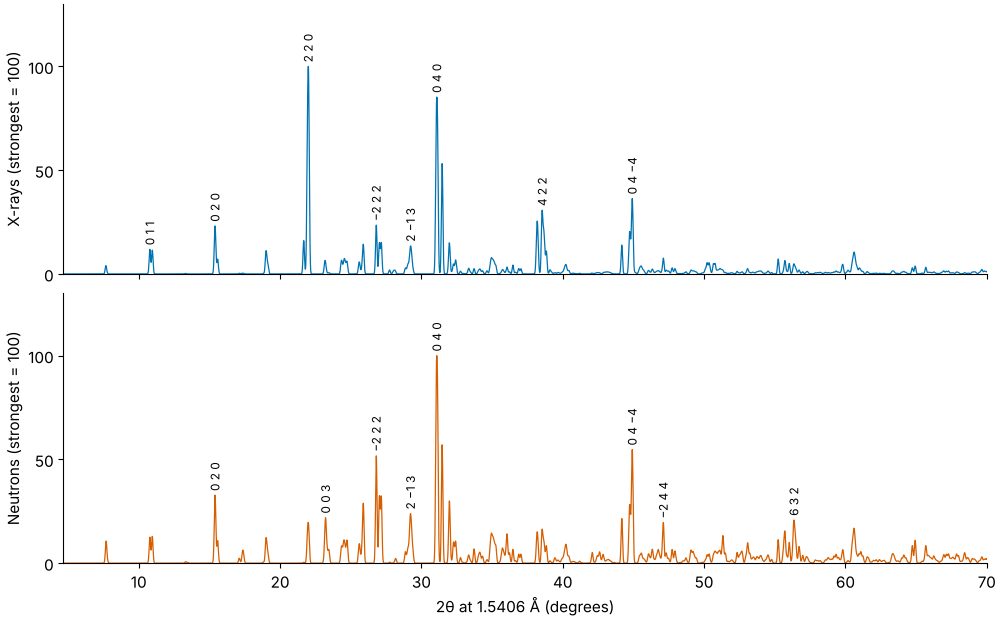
The calculated powder pattern of S242, for X-rays (top) and neutrons (bottom). Lines are given a full width of 0.12°, and some strong peaks are labelled, in the conventional cell of S242, by the reflection that adds the most at their top.

### Polymorph S242

DFT's static cell, in P1, has a = 11.183, b = 11.420 and c = 11.427 Å, with α = 89.4°, β = 89.7° and γ = 89.9°. The thermal strain comes from the learned potential's phonons in twelve strained cells. To first order it is the elastic compliance times Σ E·γ/V, where E is a mode's energy with its zero-point part, γ its Grüneisen tensor and V the volume. At 300 K that gives 1.61%, 0.82% and 0.47% along a, b and c. The cell then has a = 11.363, b = 11.513 and c = 11.481 Å, with α = 89.1°, β = 89.8° and γ = 90.2°, which is 2.9% larger in volume. The fractional coordinates are left as DFT's.

#### Thermal motion

An atom of mass m has U = Σ E·e·e*/(m·ω²), averaged over the mesh's wave vectors and summed over the branches, where E is a mode's energy with its zero-point part and e the atom's part of its eigenvector. These come from the learned potential's harmonic phonons, on a mesh of 8×8×8. A finite mesh misses a little of the longest waves' motion. At 300 K the distinct sites have the following, in Å², with B = 8π²U for the mean.

| Element and Wyckoff letter | x | y | z | Least U | Middle | Greatest | Mean U | B |
| --- | --- | --- | --- | --- | --- | --- | --- | --- |
| Mn a | 0.1339 | 0.6355 | 0.6295 | 0.0158 | 0.0191 | 0.0289 | 0.0212 | 1.68 |
| Mn a | 0.6334 | 0.6354 | 0.6285 | 0.0157 | 0.0165 | 0.0252 | 0.0191 | 1.51 |
| Br a | 0.8831 | 0.1347 | 0.5691 | 0.0214 | 0.0529 | 0.0636 | 0.0460 | 3.63 |
| Br a | 0.7028 | 0.8761 | 0.1327 | 0.0195 | 0.0556 | 0.0807 | 0.0520 | 4.10 |
| Br a | 0.7058 | 0.1351 | 0.8837 | 0.0176 | 0.0463 | 0.0570 | 0.0403 | 3.18 |
| Br a | 0.8840 | 0.1672 | 0.2133 | 0.0194 | 0.0342 | 0.1000 | 0.0512 | 4.04 |
| Br a | 0.6275 | 0.8680 | 0.6268 | 0.0152 | 0.0454 | 0.0506 | 0.0371 | 2.93 |
| Br a | 0.5574 | 0.1355 | 0.3877 | 0.0178 | 0.0469 | 0.0594 | 0.0414 | 3.27 |
| Br a | 0.3829 | 0.6341 | 0.6243 | 0.0208 | 0.0269 | 0.0343 | 0.0273 | 2.16 |
| Br a | 0.1802 | 0.3943 | 0.1300 | 0.0293 | 0.0542 | 0.0551 | 0.0462 | 3.65 |
| Br a | 0.1274 | 0.6337 | 0.8609 | 0.0211 | 0.0337 | 0.0352 | 0.0300 | 2.37 |
| Br a | 0.3697 | 0.6743 | 0.1278 | 0.0312 | 0.0468 | 0.0532 | 0.0438 | 3.45 |
| Br a | 0.1334 | 0.4014 | 0.6311 | 0.0154 | 0.0409 | 0.0439 | 0.0334 | 2.64 |
| Br a | 0.1297 | 0.6358 | 0.3967 | 0.0192 | 0.0363 | 0.0372 | 0.0309 | 2.44 |
| Br a | 0.8916 | 0.5713 | 0.1256 | 0.0317 | 0.0472 | 0.0677 | 0.0489 | 3.86 |
| Br a | 0.6306 | 0.4027 | 0.6315 | 0.0151 | 0.0438 | 0.0489 | 0.0359 | 2.84 |
| Br a | 0.6346 | 0.6350 | 0.3935 | 0.0155 | 0.0404 | 0.0479 | 0.0346 | 2.73 |
| Br a | 0.8792 | 0.6378 | 0.6294 | 0.0210 | 0.0280 | 0.0319 | 0.0270 | 2.13 |
| Br a | 0.5668 | 0.3805 | 0.1247 | 0.0186 | 0.0604 | 0.0899 | 0.0563 | 4.45 |
| Br a | 0.6321 | 0.6351 | 0.8636 | 0.0156 | 0.0375 | 0.0458 | 0.0329 | 2.60 |
| Br a | 0.3832 | 0.0506 | 0.0911 | 0.0189 | 0.0314 | 0.1606 | 0.0703 | 5.55 |
| Br a | 0.1351 | 0.8690 | 0.6268 | 0.0156 | 0.0409 | 0.0463 | 0.0343 | 2.71 |
| Br a | 0.2057 | 0.1363 | 0.3862 | 0.0176 | 0.0462 | 0.0587 | 0.0408 | 3.22 |
| Br a | 0.3822 | 0.1402 | 0.7337 | 0.0191 | 0.0438 | 0.0879 | 0.0502 | 3.97 |
| Br a | 0.0763 | 0.8638 | 0.1294 | 0.0295 | 0.0507 | 0.0533 | 0.0445 | 3.51 |
| Br a | 0.0611 | 0.1344 | 0.8850 | 0.0175 | 0.0467 | 0.0582 | 0.0408 | 3.22 |
| Sr a | 0.6331 | 0.1284 | 0.1354 | 0.0203 | 0.0211 | 0.0217 | 0.0210 | 1.66 |
| Sr a | 0.1341 | 0.1294 | 0.1347 | 0.0189 | 0.0226 | 0.0243 | 0.0219 | 1.73 |
| Cs a | 0.8862 | 0.8694 | 0.3949 | 0.0355 | 0.0499 | 0.0549 | 0.0468 | 3.69 |
| Cs a | 0.8836 | 0.8630 | 0.8604 | 0.0313 | 0.0360 | 0.0624 | 0.0432 | 3.41 |
| Cs a | 0.3798 | 0.4114 | 0.3919 | 0.0317 | 0.0376 | 0.0637 | 0.0444 | 3.50 |
| Cs a | 0.3768 | 0.4210 | 0.8708 | 0.0429 | 0.0463 | 0.0543 | 0.0478 | 3.78 |
| Cs a | 0.8831 | 0.4010 | 0.8569 | 0.0360 | 0.0464 | 0.0590 | 0.0471 | 3.72 |
| Cs a | 0.8874 | 0.4099 | 0.4049 | 0.0311 | 0.0394 | 0.0620 | 0.0442 | 3.49 |
| Cs a | 0.3753 | 0.8503 | 0.8580 | 0.0285 | 0.0384 | 0.0596 | 0.0422 | 3.33 |
| Cs a | 0.3799 | 0.8654 | 0.3842 | 0.0332 | 0.0506 | 0.0549 | 0.0462 | 3.65 |
| Hg a | 0.1288 | 0.6304 | 0.1327 | 0.0212 | 0.0246 | 0.0660 | 0.0373 | 2.94 |
| Pb a | 0.6279 | 0.1350 | 0.6361 | 0.0173 | 0.0213 | 0.0254 | 0.0213 | 1.68 |
| Pb a | 0.6339 | 0.6303 | 0.1293 | 0.0168 | 0.0248 | 0.0297 | 0.0238 | 1.88 |
| Pb a | 0.1372 | 0.1352 | 0.6359 | 0.0167 | 0.0221 | 0.0263 | 0.0217 | 1.71 |

| T (K) | Mean U of Mn | Mean U of Br | Mean U of Sr | Mean U of Cs | Mean U of Hg | Mean U of Pb |
| --- | --- | --- | --- | --- | --- | --- |
| 0 | 0.0029 | 0.0036 | 0.0023 | 0.0032 | 0.0022 | 0.0017 |
| 100 | 0.0073 | 0.0143 | 0.0075 | 0.0153 | 0.0126 | 0.0076 |
| 200 | 0.0137 | 0.0278 | 0.0144 | 0.0302 | 0.0249 | 0.0149 |
| 300 | 0.0202 | 0.0415 | 0.0215 | 0.0452 | 0.0373 | 0.0223 |
| 400 | 0.0268 | 0.0552 | 0.0286 | 0.0603 | 0.0497 | 0.0297 |
| 600 | 0.0400 | 0.0827 | 0.0427 | 0.0903 | 0.0744 | 0.0445 |
| 900 | 0.0599 | 0.1241 | 0.0640 | 0.1354 | 0.1116 | 0.0667 |

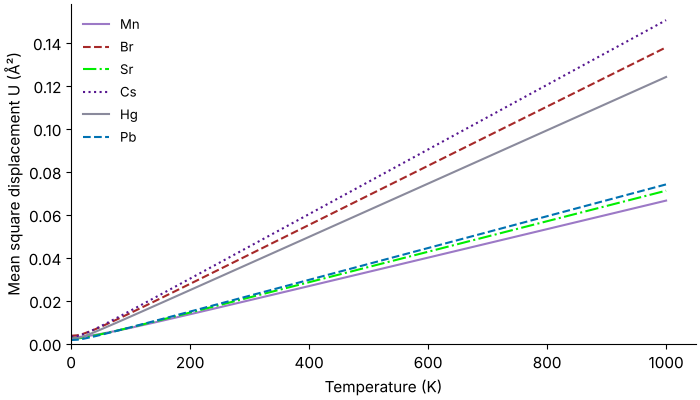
The harmonic mean square displacement along one direction in S242, averaged over directions and over each element's atoms. What remains at 0 K is zero-point motion.

#### The strongest X-ray line, worked through

For 0 4 0, d = 2.8780 Å, so 2θ = 31.05° and sin θ/λ = 0.1737 per Å. Each element's sum is over its atoms in the calculated cell of 40, and holds their phases and thermal factors.

| Element | f (electrons) | Sum, real part | Imaginary part |
| --- | --- | --- | --- |
| Mn | 19.91 | −1.861 | −0.498 |
| Br | 28.95 | −18.031 | −4.073 |
| Sr | 31.13 | −1.886 | −0.186 |
| Cs | 45.68 | −5.611 | −1.632 |
| Hg | 70.24 | −0.940 | −0.128 |
| Pb | 71.65 | −2.784 | −0.608 |

Adding f times each sum gives |F| = 1169.1 electrons. The line's strength is |F|² times the number of equivalent reflections, 2, times the Lorentz and polarisation factor (1 + cos²2θ)/(sin²θ·cos θ) = 25.1. Neutrons have the same form without the factor 1 + cos²2θ.

#### Lines

From 2θ = 3.1° to 70°, 446 distinct reflections reach 1% of the strongest for X-rays or for neutrons. These are the 150 strongest. Reflections that overlap are listed apart.

| h k l | d (Å) | 2θ (°) | Equivalents | X-ray F (electrons) | X-ray strength (strongest = 100) | Neutron F (fm) | Neutron strength (strongest = 100) |
| --- | --- | --- | --- | --- | --- | --- | --- |
| 0 1 0 | 11.5118 | 7.67 | 2 | 62.7 | 5.1 | 6.8 | 1.8 |
| 0 0 1 | 11.4797 | 7.69 | 2 | 32.3 | 1.3 | 18.0 | 12.1 |
| 0 1 1 | 8.1939 | 10.79 | 2 | 169.5 | 18.7 | 29.3 | 16.5 |
| 0 1 −1 | 8.0651 | 10.96 | 2 | 168.4 | 17.9 | 28.8 | 15.5 |
| 0 2 0 | 5.7559 | 15.38 | 2 | 267.1 | 22.6 | 52.8 | 26.5 |
| 0 0 2 | 5.7399 | 15.42 | 2 | 235.0 | 17.4 | 47.1 | 21.0 |
| 2 0 0 | 5.6815 | 15.58 | 2 | 190.9 | 11.2 | 39.2 | 14.3 |
| 2 1 1 | 4.6691 | 18.99 | 2 | 158.0 | 5.1 | 26.0 | 4.3 |
| −2 1 1 | 4.6688 | 18.99 | 2 | 182.6 | 6.9 | 31.7 | 6.3 |
| 2 −1 1 | 4.6561 | 19.05 | 2 | 195.5 | 7.8 | 34.2 | 7.3 |
| 2 1 −1 | 4.6334 | 19.14 | 2 | 176.9 | 6.3 | 30.4 | 5.7 |
| 0 2 2 | 4.0969 | 21.67 | 2 | 402.7 | 25.4 | 10.5 | 0.5 |
| 2 −2 0 | 4.0509 | 21.92 | 2 | 532.1 | 43.2 | 37.3 | 6.6 |
| 2 0 2 | 4.0455 | 21.95 | 2 | 576.5 | 50.6 | 46.3 | 10.2 |
| 2 2 0 | 4.0361 | 22.01 | 2 | 531.8 | 42.8 | 37.4 | 6.6 |
| 0 2 −2 | 4.0326 | 22.02 | 2 | 458.1 | 31.7 | 22.9 | 2.5 |
| 2 0 −2 | 4.0304 | 22.04 | 2 | 584.1 | 51.5 | 47.7 | 10.7 |
| 0 3 0 | 3.8373 | 23.16 | 2 | 230.8 | 7.3 | 45.5 | 8.9 |
| −2 2 1 | 3.8303 | 23.20 | 2 | 39.1 | 0.2 | 31.9 | 4.3 |
| 2 1 2 | 3.8269 | 23.22 | 2 | 52.1 | 0.4 | 31.4 | 4.2 |
| 0 0 3 | 3.8266 | 23.23 | 2 | 183.7 | 4.6 | 48.1 | 9.9 |
| 2 2 1 | 3.8241 | 23.24 | 2 | 27.3 | 0.1 | 31.0 | 4.1 |
| 2 −2 1 | 3.8099 | 23.33 | 2 | 33.1 | 0.1 | 29.3 | 3.6 |
| 2 2 −1 | 3.7913 | 23.45 | 2 | 46.2 | 0.3 | 31.2 | 4.1 |
| 2 1 −2 | 3.7878 | 23.47 | 2 | 66.8 | 0.6 | 31.2 | 4.1 |
| 0 3 1 | 3.6568 | 24.32 | 2 | 227.6 | 6.4 | 40.9 | 6.5 |
| 0 1 3 | 3.6486 | 24.38 | 2 | 209.1 | 5.3 | 37.1 | 5.3 |
| 1 0 3 | 3.6306 | 24.50 | 2 | 152.9 | 2.8 | 37.7 | 5.5 |
| 0 3 −1 | 3.6221 | 24.56 | 2 | 187.6 | 4.2 | 33.3 | 4.2 |
| 0 1 −3 | 3.6141 | 24.61 | 2 | 191.3 | 4.4 | 34.4 | 4.5 |
| 3 0 1 | 3.6010 | 24.70 | 2 | 162.2 | 3.1 | 32.6 | 4.0 |
| 3 1 0 | 3.5940 | 24.75 | 2 | 126.1 | 1.9 | 31.2 | 3.7 |
| 3 0 −1 | 3.5930 | 24.76 | 2 | 165.2 | 3.2 | 39.5 | 5.9 |
| 1 3 1 | 3.4786 | 25.59 | 2 | 165.1 | 3.0 | 30.9 | 3.4 |
| −1 1 3 | 3.4715 | 25.64 | 2 | 175.6 | 3.4 | 40.6 | 5.8 |
| 1 −3 1 | 3.4557 | 25.76 | 2 | 119.2 | 1.5 | 31.3 | 3.4 |
| 1 −1 3 | 3.4488 | 25.81 | 2 | 155.6 | 2.6 | 32.1 | 3.6 |
| 1 1 −3 | 3.4395 | 25.88 | 2 | 165.7 | 3.0 | 41.3 | 5.9 |
| 3 1 1 | 3.4382 | 25.89 | 2 | 271.1 | 7.9 | 65.8 | 14.9 |
| −3 1 1 | 3.4381 | 25.89 | 2 | 301.4 | 9.8 | 65.2 | 14.7 |
| 2 2 2 | 3.3232 | 26.81 | 2 | 425.9 | 18.2 | 102.0 | 33.7 |
| −2 2 2 | 3.3230 | 26.81 | 2 | 436.6 | 19.1 | 104.0 | 35.0 |
| 2 −2 2 | 3.2965 | 27.03 | 2 | 486.3 | 23.3 | 114.6 | 41.8 |
| 2 2 −2 | 3.2804 | 27.16 | 2 | 488.4 | 23.2 | 114.9 | 41.7 |
| −2 1 3 | 3.0667 | 29.09 | 2 | 190.1 | 3.0 | 38.0 | 4.0 |
| 2 −1 3 | 3.0559 | 29.20 | 2 | 238.8 | 4.8 | 48.4 | 6.5 |
| 3 2 1 | 3.0548 | 29.21 | 2 | 179.2 | 2.7 | 36.5 | 3.7 |
| 1 −2 3 | 3.0517 | 29.24 | 2 | 147.9 | 1.8 | 36.7 | 3.7 |
| 3 −2 1 | 3.0507 | 29.25 | 2 | 190.2 | 3.0 | 39.9 | 4.4 |
| 2 3 −1 | 3.0479 | 29.28 | 2 | 194.7 | 3.1 | 37.7 | 3.9 |
| 2 1 −3 | 3.0430 | 29.33 | 2 | 217.3 | 3.9 | 43.4 | 5.1 |
| 0 4 0 | 2.8780 | 31.05 | 2 | 1169.1 | 100.0 | 202.0 | 100.0 |
| 0 0 4 | 2.8699 | 31.14 | 2 | 1156.9 | 97.3 | 196.5 | 94.1 |
| 4 0 0 | 2.8408 | 31.47 | 2 | 1088.0 | 84.2 | 178.1 | 75.8 |
| −2 3 2 | 2.7984 | 31.96 | 2 | 340.1 | 8.0 | 74.7 | 13.0 |
| 2 2 3 | 2.7962 | 31.98 | 2 | 225.2 | 3.5 | 59.6 | 8.2 |
| 2 3 2 | 2.7960 | 31.98 | 2 | 334.4 | 7.7 | 73.4 | 12.5 |
| −2 2 3 | 2.7936 | 32.01 | 2 | 202.2 | 2.8 | 55.5 | 7.1 |
| 2 −3 2 | 2.7722 | 32.27 | 2 | 263.6 | 4.7 | 59.5 | 8.1 |
| 2 −2 3 | 2.7700 | 32.29 | 2 | 165.1 | 1.8 | 46.8 | 5.0 |
| 2 3 −2 | 2.7603 | 32.41 | 2 | 264.1 | 4.7 | 59.3 | 7.9 |
| 2 2 −3 | 2.7580 | 32.44 | 2 | 143.0 | 1.4 | 43.4 | 4.3 |
| 0 3 3 | 2.7313 | 32.76 | 2 | 177.9 | 2.1 | 40.0 | 3.5 |
| 1 3 3 | 2.6557 | 33.72 | 2 | 194.5 | 2.3 | 46.2 | 4.5 |
| −1 3 3 | 2.6556 | 33.72 | 2 | 167.9 | 1.7 | 47.0 | 4.6 |
| 2 −4 0 | 2.5712 | 34.87 | 2 | 324.5 | 6.0 | 67.4 | 9.0 |
| 2 0 4 | 2.5655 | 34.95 | 2 | 316.9 | 5.7 | 68.5 | 9.2 |
| 2 4 0 | 2.5636 | 34.97 | 2 | 291.6 | 4.8 | 59.4 | 6.9 |
| 2 0 −4 | 2.5578 | 35.05 | 2 | 313.0 | 5.5 | 68.7 | 9.2 |
| 0 4 −2 | 2.5565 | 35.07 | 2 | 220.6 | 2.7 | 42.4 | 3.5 |
| 4 0 2 | 2.5498 | 35.17 | 2 | 247.1 | 3.4 | 54.3 | 5.7 |
| 4 2 0 | 2.5437 | 35.25 | 2 | 224.0 | 2.8 | 48.6 | 4.6 |
| 4 0 −2 | 2.5422 | 35.28 | 2 | 243.7 | 3.3 | 54.8 | 5.8 |
| −2 4 1 | 2.5157 | 35.66 | 2 | 133.1 | 1.0 | 45.0 | 3.8 |
| 2 1 4 | 2.5108 | 35.73 | 2 | 186.6 | 1.9 | 48.6 | 4.5 |
| −2 1 4 | 2.5053 | 35.81 | 2 | 169.7 | 1.5 | 44.1 | 3.7 |
| 4 2 1 | 2.4889 | 36.06 | 2 | 131.7 | 0.9 | 43.6 | 3.5 |
| 4 −1 2 | 2.4875 | 36.08 | 2 | 143.7 | 1.1 | 42.9 | 3.4 |
| 4 2 −1 | 2.4781 | 36.22 | 2 | 108.6 | 0.6 | 43.6 | 3.5 |
| 2 3 3 | 2.4617 | 36.47 | 2 | 264.5 | 3.6 | 50.9 | 4.7 |
| −2 3 3 | 2.4616 | 36.47 | 2 | 246.9 | 3.1 | 47.6 | 4.1 |
| 2 −3 3 | 2.4350 | 36.88 | 2 | 275.9 | 3.8 | 55.6 | 5.5 |
| 2 3 −3 | 2.4252 | 37.04 | 2 | 273.1 | 3.7 | 55.6 | 5.5 |
| −2 4 2 | 2.3575 | 38.14 | 2 | 533.0 | 13.3 | 64.5 | 7.0 |
| 2 4 2 | 2.3546 | 38.19 | 2 | 495.2 | 11.4 | 55.6 | 5.2 |
| 2 2 4 | 2.3543 | 38.20 | 2 | 537.1 | 13.4 | 64.6 | 7.0 |
| −2 2 4 | 2.3512 | 38.25 | 2 | 534.0 | 13.2 | 63.1 | 6.6 |
| 2 −4 2 | 2.3357 | 38.51 | 2 | 493.0 | 11.1 | 52.4 | 4.5 |
| 4 2 2 | 2.3345 | 38.53 | 2 | 553.9 | 14.0 | 65.9 | 7.1 |
| −4 2 2 | 2.3344 | 38.53 | 2 | 528.6 | 12.8 | 58.6 | 5.7 |
| 2 −2 4 | 2.3325 | 38.57 | 2 | 500.0 | 11.4 | 52.6 | 4.5 |
| 4 −2 2 | 2.3281 | 38.64 | 2 | 573.2 | 14.9 | 70.0 | 8.0 |
| 2 4 −2 | 2.3271 | 38.66 | 2 | 465.3 | 9.8 | 45.7 | 3.4 |
| 2 2 −4 | 2.3239 | 38.72 | 2 | 496.6 | 11.1 | 51.4 | 4.3 |
| 4 2 −2 | 2.3167 | 38.84 | 2 | 600.9 | 16.2 | 76.9 | 9.6 |
| 0 4 4 | 2.0485 | 44.18 | 2 | 808.9 | 22.0 | 148.8 | 28.6 |
| 4 −4 0 | 2.0255 | 44.71 | 2 | 785.4 | 20.2 | 138.4 | 24.2 |
| 4 0 4 | 2.0227 | 44.77 | 2 | 750.7 | 18.4 | 128.0 | 20.6 |
| 4 4 0 | 2.0181 | 44.88 | 2 | 770.0 | 19.3 | 135.4 | 23.0 |
| 0 4 −4 | 2.0163 | 44.92 | 2 | 900.4 | 26.3 | 169.9 | 36.2 |
| 4 0 −4 | 2.0152 | 44.95 | 2 | 764.9 | 18.9 | 130.7 | 21.4 |
| 4 1 4 | 1.9951 | 45.42 | 2 | 268.3 | 2.3 | 52.5 | 3.4 |
| −3 5 1 | 1.9460 | 46.64 | 2 | 211.4 | 1.3 | 55.6 | 3.6 |
| 3 1 5 | 1.9423 | 46.73 | 2 | 179.3 | 1.0 | 54.0 | 3.4 |
| 3 5 1 | 1.9411 | 46.76 | 2 | 222.2 | 1.5 | 64.9 | 4.9 |
| −3 1 5 | 1.9373 | 46.86 | 2 | 215.2 | 1.4 | 56.3 | 3.7 |
| 2 4 4 | 1.9271 | 47.12 | 2 | 386.9 | 4.4 | 85.3 | 8.4 |
| −2 4 4 | 1.9270 | 47.12 | 2 | 411.8 | 4.9 | 92.7 | 9.9 |
| 5 1 −3 | 1.9198 | 47.31 | 2 | 201.6 | 1.2 | 57.5 | 3.8 |
| 2 −4 4 | 1.9033 | 47.75 | 2 | 330.4 | 3.1 | 74.6 | 6.3 |
| 2 4 −4 | 1.8971 | 47.91 | 2 | 301.6 | 2.5 | 67.6 | 5.1 |
| 2 −6 0 | 1.8198 | 50.08 | 2 | 372.8 | 3.5 | 42.5 | 1.9 |
| 2 6 0 | 1.8158 | 50.20 | 2 | 381.0 | 3.7 | 45.5 | 2.1 |
| 2 0 6 | 1.8153 | 50.22 | 2 | 429.2 | 4.6 | 54.6 | 3.1 |
| 2 0 −6 | 1.8112 | 50.34 | 2 | 445.8 | 5.0 | 58.3 | 3.5 |
| 6 0 2 | 1.8005 | 50.66 | 2 | 409.2 | 4.1 | 43.4 | 1.9 |
| 6 0 −2 | 1.7965 | 50.78 | 2 | 415.0 | 4.2 | 44.3 | 2.0 |
| −6 2 1 | 1.7796 | 51.30 | 2 | 146.0 | 0.5 | 59.3 | 3.5 |
| 6 −1 2 | 1.7785 | 51.33 | 2 | 172.9 | 0.7 | 61.6 | 3.8 |
| −6 1 2 | 1.7773 | 51.37 | 2 | 165.3 | 0.7 | 61.9 | 3.8 |
| −5 3 3 | 1.7469 | 52.33 | 2 | 213.0 | 1.0 | 64.4 | 4.0 |
| 2 −6 2 | 1.7278 | 52.95 | 2 | 160.3 | 0.6 | 64.0 | 3.9 |
| 2 −2 6 | 1.7244 | 53.07 | 2 | 200.8 | 0.9 | 67.8 | 4.4 |
| 2 6 −2 | 1.7232 | 53.10 | 2 | 146.5 | 0.5 | 60.3 | 3.4 |
| 2 2 −6 | 1.7197 | 53.22 | 2 | 204.3 | 0.9 | 68.7 | 4.5 |
| 4 4 4 | 1.6616 | 55.24 | 2 | 518.3 | 5.4 | 89.5 | 7.1 |
| −4 4 4 | 1.6615 | 55.24 | 2 | 540.6 | 5.9 | 94.5 | 7.9 |
| 2 6 3 | 1.6508 | 55.63 | 2 | 203.8 | 0.8 | 65.4 | 3.8 |
| 2 3 6 | 1.6498 | 55.67 | 2 | 281.5 | 1.6 | 76.4 | 5.1 |
| 4 −4 4 | 1.6483 | 55.72 | 2 | 604.0 | 7.2 | 110.1 | 10.6 |
| −2 3 6 | 1.6482 | 55.73 | 2 | 292.9 | 1.7 | 78.9 | 5.5 |
| 0 7 0 | 1.6445 | 55.86 | 2 | 291.7 | 1.7 | 66.6 | 3.9 |
| 4 4 −4 | 1.6402 | 56.02 | 2 | 605.6 | 7.2 | 110.9 | 10.7 |
| −6 3 2 | 1.6323 | 56.32 | 2 | 295.5 | 1.7 | 80.8 | 5.6 |
| 6 2 3 | 1.6319 | 56.33 | 2 | 245.6 | 1.2 | 75.7 | 4.9 |
| 6 3 2 | 1.6309 | 56.37 | 2 | 345.0 | 2.3 | 95.3 | 7.8 |
| −6 2 3 | 1.6304 | 56.39 | 2 | 212.4 | 0.9 | 69.4 | 4.1 |
| 6 −3 2 | 1.6290 | 56.44 | 2 | 235.0 | 1.1 | 66.0 | 3.7 |
| 6 −2 3 | 1.6286 | 56.46 | 2 | 213.4 | 0.9 | 67.7 | 3.9 |
| 2 3 −6 | 1.6278 | 56.49 | 2 | 213.2 | 0.9 | 62.9 | 3.4 |
| 6 3 −2 | 1.6218 | 56.72 | 2 | 292.1 | 1.6 | 81.7 | 5.7 |
| −2 7 2 | 1.5300 | 60.46 | 2 | 328.3 | 1.8 | 81.6 | 5.1 |
| 2 7 2 | 1.5280 | 60.54 | 2 | 314.5 | 1.6 | 77.8 | 4.7 |
| 2 2 7 | 1.5267 | 60.60 | 2 | 233.7 | 0.9 | 67.3 | 3.5 |
| 2 −7 2 | 1.5190 | 60.95 | 2 | 290.1 | 1.4 | 71.2 | 3.9 |
| 2 7 −2 | 1.5154 | 61.10 | 2 | 283.3 | 1.3 | 68.9 | 3.6 |
| 0 8 0 | 1.4390 | 64.73 | 2 | 571.9 | 4.7 | 126.0 | 11.1 |
| 0 0 8 | 1.4350 | 64.93 | 2 | 621.9 | 5.5 | 135.1 | 12.7 |
| 8 0 0 | 1.4204 | 65.68 | 2 | 577.8 | 4.6 | 114.5 | 9.0 |
| 2 −8 0 | 1.3962 | 66.97 | 2 | 343.5 | 1.6 | 77.7 | 4.0 |

### Limits

As a test, six supercells were drawn from the harmonic phonons' own distribution of displacements, with zero-point motion. This is the rms force that the harmonic constants miss in them, as a share of the whole, at the first of 100, 300 and 600 K where it passes 40%. A large share need not shift an element's mean frequency much.

| T (K) | All atoms of S242 | Mn | Br | Sr | Cs | Hg | Pb |
| --- | --- | --- | --- | --- | --- | --- | --- |
| 300 | 52% | 45% | 52% | 39% | 51% | 78% | 36% |

Texture, absorption, anomalous scattering and diffuse scattering are left out. The neutron pattern is the nuclei's alone, with no magnetic lines. Neutrons are strongly absorbed by natural Hg, and that absorption is left out. With the force constants interpolated between the supercell's own wave vectors, S242 has imaginary modes down to 1.03i THz, which are left out of any sum that meets them. At q = (−1/2, −1/2, 0) in the conventional cell's reciprocal axes, interpolation gives 1.03i THz, and a supercell that holds that wave vector gives 1.03i THz. So the structure may distort when cold, and values that hang on the lowest modes are unsure. In S242 52% of the rms force at 300 K isn't harmonic, so its values at that temperature and above are rough. No separate long-range electric term is added to the phonons, so the splitting of longitudinal from transverse optical modes is missing at Γ and rough near it. Fluorescence from Mn would raise the background at this wavelength (copper Kα₁).

## Local structure and the atoms' vibrations of polymorph S242

The phonons here are calculated in the learned interatomic potential that was used for the structure search.

Total scattering and X-ray absorption fine structure see distances between atoms, blurred by vibration. Neighbours tend to move together, so the blur is less than their separate motions would give. For two atoms joined by the unit vector d, the mean square relative displacement is σ² = d·U₁·d + d·U₂·d − 2⟨(d·u₁)(d·u₂)⟩, where U is an atom's own mean square displacement and the last term is summed over all the phonons with their phases.

### Polymorph S242

The phonons are the learned potential's, from a supercell of 160 atoms and a mesh of 8×8×8 wave vectors. Distances are those of its static structure, with no thermal expansion.

#### Near contacts

Each row is a set of contacts that symmetry makes equal, in the first shell of its two elements. Two elements are listed if their shortest distance is within 1.25 times the larger of their nearest-neighbour distances. A shell ends at the widest gap in their distances that begins within 1.35 times the shortest. σ² is in Å². The last column is the share of the two atoms' separate motion at 300 K that their moving together removes.

| Pair | Length (Å) | In the primitive cell | σ² at 20 K | σ² at 100 K | σ² at 200 K | σ² at 300 K | σ² at 450 K | σ² at 600 K | Correlation |
| --- | --- | --- | --- | --- | --- | --- | --- | --- | --- |
| Mn–Br | 2.652 | 1 | 0.0037 | 0.0061 | 0.0105 | 0.0153 | 0.0226 | 0.0300 | 62% |
| Mn–Br | 2.656 | 1 | 0.0034 | 0.0046 | 0.0076 | 0.0109 | 0.0161 | 0.0212 | 65% |
| Mn–Br | 2.659 | 1 | 0.0034 | 0.0047 | 0.0077 | 0.0111 | 0.0163 | 0.0215 | 64% |
| Mn–Br | 2.670 | 1 | 0.0035 | 0.0049 | 0.0082 | 0.0118 | 0.0173 | 0.0230 | 62% |
| Mn–Br | 2.672 | 1 | 0.0039 | 0.0065 | 0.0114 | 0.0166 | 0.0246 | 0.0326 | 57% |
| Mn–Br | 2.674 | 1 | 0.0035 | 0.0050 | 0.0083 | 0.0120 | 0.0176 | 0.0233 | 62% |
| Mn–Br | 2.689 | 1 | 0.0037 | 0.0054 | 0.0090 | 0.0131 | 0.0192 | 0.0255 | 59% |
| Mn–Br | 2.692 | 1 | 0.0037 | 0.0054 | 0.0091 | 0.0131 | 0.0193 | 0.0256 | 59% |
| Mn–Br | 2.766 | 1 | 0.0052 | 0.0095 | 0.0172 | 0.0253 | 0.0376 | 0.0499 | 45% |
| Mn–Br | 2.766 | 1 | 0.0052 | 0.0095 | 0.0171 | 0.0252 | 0.0375 | 0.0498 | 45% |
| Mn–Br | 2.803 | 1 | 0.0058 | 0.0114 | 0.0210 | 0.0310 | 0.0462 | 0.0614 | 38% |
| Mn–Br | 2.804 | 1 | 0.0059 | 0.0116 | 0.0214 | 0.0316 | 0.0471 | 0.0626 | 36% |
| Sr–Br | 2.954 | 1 | 0.0026 | 0.0035 | 0.0056 | 0.0080 | 0.0118 | 0.0156 | 82% |
| Sr–Br | 2.955 | 1 | 0.0026 | 0.0035 | 0.0057 | 0.0082 | 0.0120 | 0.0159 | 82% |
| Sr–Br | 2.960 | 1 | 0.0027 | 0.0036 | 0.0059 | 0.0084 | 0.0124 | 0.0164 | 78% |
| Sr–Br | 2.961 | 1 | 0.0026 | 0.0035 | 0.0057 | 0.0082 | 0.0121 | 0.0159 | 80% |
| Sr–Br | 2.971 | 1 | 0.0027 | 0.0036 | 0.0059 | 0.0084 | 0.0124 | 0.0164 | 80% |
| Sr–Br | 2.975 | 1 | 0.0027 | 0.0037 | 0.0060 | 0.0086 | 0.0126 | 0.0167 | 80% |
| Sr–Br | 2.976 | 1 | 0.0027 | 0.0037 | 0.0061 | 0.0087 | 0.0128 | 0.0169 | 80% |
| Sr–Br | 2.977 | 1 | 0.0028 | 0.0038 | 0.0063 | 0.0090 | 0.0133 | 0.0176 | 77% |
| Sr–Br | 2.982 | 1 | 0.0028 | 0.0038 | 0.0063 | 0.0090 | 0.0133 | 0.0176 | 78% |
| Sr–Br | 2.997 | 1 | 0.0029 | 0.0040 | 0.0067 | 0.0097 | 0.0143 | 0.0189 | 77% |
| Sr–Br | 3.082 | 1 | 0.0040 | 0.0080 | 0.0147 | 0.0217 | 0.0322 | 0.0429 | 60% |
| Sr–Br | 3.114 | 1 | 0.0042 | 0.0087 | 0.0160 | 0.0236 | 0.0351 | 0.0467 | 58% |
| Cs–Br | 3.508 | 1 | 0.0040 | 0.0077 | 0.0143 | 0.0211 | 0.0314 | 0.0418 | 65% |
| Cs–Br | 3.528 | 1 | 0.0042 | 0.0085 | 0.0159 | 0.0235 | 0.0350 | 0.0465 | 66% |
| Cs–Br | 3.573 | 1 | 0.0048 | 0.0102 | 0.0193 | 0.0285 | 0.0426 | 0.0567 | 74% |
| Cs–Br | 3.584 | 1 | 0.0048 | 0.0106 | 0.0201 | 0.0298 | 0.0444 | 0.0591 | 65% |
| Cs–Br | 3.608 | 1 | 0.0053 | 0.0123 | 0.0234 | 0.0348 | 0.0520 | 0.0692 | 68% |
| Cs–Br | 3.612 | 1 | 0.0053 | 0.0124 | 0.0235 | 0.0350 | 0.0522 | 0.0695 | 65% |
| Cs–Br | 3.616 | 1 | 0.0052 | 0.0121 | 0.0229 | 0.0341 | 0.0509 | 0.0677 | 63% |
| Cs–Br | 3.618 | 1 | 0.0054 | 0.0127 | 0.0242 | 0.0360 | 0.0537 | 0.0715 | 69% |
| Cs–Br | 3.624 | 1 | 0.0053 | 0.0125 | 0.0238 | 0.0354 | 0.0529 | 0.0704 | 61% |
| Cs–Br | 3.624 | 1 | 0.0053 | 0.0125 | 0.0238 | 0.0353 | 0.0527 | 0.0702 | 61% |
| Cs–Br | 3.625 | 1 | 0.0054 | 0.0126 | 0.0239 | 0.0356 | 0.0531 | 0.0707 | 60% |
| Cs–Br | 3.629 | 1 | 0.0052 | 0.0120 | 0.0228 | 0.0339 | 0.0506 | 0.0674 | 70% |
| Cs–Br | 3.637 | 1 | 0.0055 | 0.0131 | 0.0251 | 0.0373 | 0.0557 | 0.0741 | 60% |
| Cs–Br | 3.637 | 1 | 0.0047 | 0.0105 | 0.0198 | 0.0294 | 0.0439 | 0.0584 | 47% |
| Cs–Br | 3.641 | 1 | 0.0052 | 0.0122 | 0.0232 | 0.0345 | 0.0515 | 0.0685 | 61% |
| Cs–Br | 3.643 | 1 | 0.0053 | 0.0124 | 0.0236 | 0.0350 | 0.0523 | 0.0696 | 59% |
| Cs–Br | 3.645 | 1 | 0.0053 | 0.0125 | 0.0239 | 0.0355 | 0.0531 | 0.0706 | 63% |
| Cs–Br | 3.654 | 1 | 0.0049 | 0.0112 | 0.0212 | 0.0315 | 0.0470 | 0.0626 | 47% |
| Cs–Br | 3.668 | 1 | 0.0060 | 0.0151 | 0.0290 | 0.0431 | 0.0644 | 0.0858 | 56% |
| Cs–Br | 3.671 | 1 | 0.0060 | 0.0152 | 0.0292 | 0.0434 | 0.0649 | 0.0865 | 54% |
| Cs–Br | 3.674 | 1 | 0.0062 | 0.0162 | 0.0313 | 0.0466 | 0.0697 | 0.0928 | 59% |
| Cs–Br | 3.675 | 1 | 0.0057 | 0.0142 | 0.0273 | 0.0406 | 0.0606 | 0.0808 | 59% |
| Cs–Br | 3.676 | 1 | 0.0062 | 0.0162 | 0.0312 | 0.0465 | 0.0696 | 0.0926 | 59% |
| Cs–Br | 3.678 | 1 | 0.0061 | 0.0155 | 0.0299 | 0.0445 | 0.0665 | 0.0885 | 53% |
| Cs–Br | 3.679 | 1 | 0.0058 | 0.0145 | 0.0279 | 0.0415 | 0.0620 | 0.0826 | 56% |
| Cs–Br | 3.687 | 1 | 0.0050 | 0.0115 | 0.0219 | 0.0325 | 0.0485 | 0.0646 | 45% |
| Cs–Br | 3.688 | 1 | 0.0057 | 0.0146 | 0.0281 | 0.0418 | 0.0625 | 0.0832 | 50% |
| Cs–Br | 3.693 | 1 | 0.0057 | 0.0144 | 0.0276 | 0.0411 | 0.0615 | 0.0818 | 50% |
| Cs–Br | 3.693 | 1 | 0.0050 | 0.0117 | 0.0223 | 0.0331 | 0.0494 | 0.0657 | 45% |
| Cs–Br | 3.694 | 1 | 0.0057 | 0.0146 | 0.0280 | 0.0416 | 0.0622 | 0.0828 | 49% |
| Cs–Br | 3.701 | 1 | 0.0064 | 0.0171 | 0.0329 | 0.0491 | 0.0734 | 0.0978 | 51% |
| Cs–Br | 3.710 | 1 | 0.0057 | 0.0145 | 0.0279 | 0.0415 | 0.0621 | 0.0827 | 45% |
| Cs–Br | 3.720 | 1 | 0.0061 | 0.0160 | 0.0307 | 0.0458 | 0.0684 | 0.0911 | 47% |
| Cs–Br | 3.729 | 1 | 0.0056 | 0.0142 | 0.0271 | 0.0404 | 0.0603 | 0.0804 | 42% |
| Cs–Br | 3.739 | 1 | 0.0065 | 0.0175 | 0.0338 | 0.0503 | 0.0753 | 0.1002 | 51% |
| Cs–Br | 3.742 | 1 | 0.0065 | 0.0175 | 0.0338 | 0.0504 | 0.0754 | 0.1004 | 50% |
| Cs–Br | 3.756 | 1 | 0.0064 | 0.0170 | 0.0327 | 0.0487 | 0.0729 | 0.0971 | 43% |
| Cs–Br | 3.757 | 1 | 0.0065 | 0.0174 | 0.0336 | 0.0501 | 0.0749 | 0.0998 | 43% |
| Cs–Br | 3.761 | 1 | 0.0065 | 0.0176 | 0.0340 | 0.0506 | 0.0757 | 0.1008 | 43% |
| Cs–Br | 3.764 | 1 | 0.0060 | 0.0159 | 0.0306 | 0.0455 | 0.0681 | 0.0907 | 37% |
| Cs–Br | 3.770 | 1 | 0.0066 | 0.0181 | 0.0350 | 0.0521 | 0.0779 | 0.1038 | 43% |
| Cs–Br | 3.772 | 1 | 0.0062 | 0.0166 | 0.0319 | 0.0475 | 0.0711 | 0.0947 | 38% |
| Cs–Br | 3.774 | 1 | 0.0067 | 0.0185 | 0.0357 | 0.0532 | 0.0796 | 0.1061 | 44% |
| Cs–Br | 3.781 | 1 | 0.0063 | 0.0170 | 0.0327 | 0.0487 | 0.0729 | 0.0971 | 37% |
| Cs–Br | 3.784 | 1 | 0.0064 | 0.0176 | 0.0339 | 0.0505 | 0.0756 | 0.1007 | 34% |
| Cs–Br | 3.802 | 1 | 0.0069 | 0.0196 | 0.0380 | 0.0567 | 0.0849 | 0.1131 | 34% |
| Cs–Br | 3.802 | 1 | 0.0071 | 0.0202 | 0.0392 | 0.0585 | 0.0875 | 0.1165 | 37% |
| Cs–Br | 3.811 | 1 | 0.0067 | 0.0189 | 0.0365 | 0.0545 | 0.0815 | 0.1085 | 33% |
| Cs–Br | 3.820 | 1 | 0.0074 | 0.0217 | 0.0421 | 0.0629 | 0.0941 | 0.1253 | 35% |
| Cs–Br | 3.822 | 1 | 0.0068 | 0.0188 | 0.0363 | 0.0542 | 0.0810 | 0.1079 | 35% |
| Cs–Br | 3.827 | 1 | 0.0067 | 0.0187 | 0.0361 | 0.0539 | 0.0806 | 0.1073 | 31% |
| Cs–Br | 3.831 | 1 | 0.0078 | 0.0234 | 0.0455 | 0.0680 | 0.1017 | 0.1355 | 33% |
| Cs–Br | 3.836 | 1 | 0.0078 | 0.0233 | 0.0455 | 0.0679 | 0.1016 | 0.1353 | 31% |
| Cs–Br | 3.839 | 1 | 0.0071 | 0.0205 | 0.0398 | 0.0594 | 0.0888 | 0.1183 | 30% |
| Cs–Br | 3.856 | 1 | 0.0072 | 0.0210 | 0.0407 | 0.0608 | 0.0909 | 0.1211 | 29% |
| Cs–Br | 3.857 | 1 | 0.0074 | 0.0218 | 0.0424 | 0.0632 | 0.0946 | 0.1260 | 26% |
| Cs–Br | 3.858 | 1 | 0.0072 | 0.0209 | 0.0406 | 0.0605 | 0.0905 | 0.1206 | 30% |
| Cs–Br | 3.859 | 1 | 0.0073 | 0.0214 | 0.0416 | 0.0621 | 0.0929 | 0.1237 | 28% |
| Cs–Br | 3.861 | 1 | 0.0078 | 0.0233 | 0.0454 | 0.0678 | 0.1015 | 0.1352 | 30% |
| Cs–Br | 3.864 | 1 | 0.0075 | 0.0222 | 0.0431 | 0.0643 | 0.0963 | 0.1283 | 27% |
| Cs–Br | 3.865 | 1 | 0.0077 | 0.0230 | 0.0447 | 0.0667 | 0.0999 | 0.1331 | 30% |
| Cs–Br | 3.905 | 1 | 0.0081 | 0.0249 | 0.0487 | 0.0727 | 0.1088 | 0.1450 | 22% |
| Cs–Br | 3.906 | 1 | 0.0082 | 0.0255 | 0.0498 | 0.0744 | 0.1113 | 0.1483 | 21% |
| Cs–Br | 3.913 | 1 | 0.0082 | 0.0253 | 0.0494 | 0.0737 | 0.1103 | 0.1470 | 19% |
| Cs–Br | 3.923 | 1 | 0.0090 | 0.0290 | 0.0568 | 0.0849 | 0.1271 | 0.1693 | 19% |
| Cs–Br | 3.926 | 1 | 0.0119 | 0.0426 | 0.0841 | 0.1258 | 0.1885 | 0.2512 | 10% |
| Cs–Br | 3.938 | 1 | 0.0087 | 0.0276 | 0.0540 | 0.0806 | 0.1207 | 0.1608 | 14% |
| Cs–Br | 3.991 | 1 | 0.0156 | 0.0610 | 0.1208 | 0.1808 | 0.2710 | 0.3612 | 5% |
| Cs–Br | 4.177 | 1 | 0.0108 | 0.0385 | 0.0758 | 0.1133 | 0.1698 | 0.2263 | −14% |
| Cs–Br | 4.266 | 1 | 0.0119 | 0.0438 | 0.0865 | 0.1294 | 0.1939 | 0.2584 | −17% |
| Hg–Br | 2.678 | 1 | 0.0028 | 0.0061 | 0.0113 | 0.0166 | 0.0248 | 0.0329 | 68% |
| Hg–Br | 2.711 | 1 | 0.0032 | 0.0080 | 0.0151 | 0.0224 | 0.0333 | 0.0444 | 57% |
| Hg–Br | 2.727 | 1 | 0.0034 | 0.0085 | 0.0161 | 0.0239 | 0.0357 | 0.0475 | 60% |
| Hg–Br | 2.734 | 1 | 0.0035 | 0.0089 | 0.0168 | 0.0249 | 0.0371 | 0.0494 | 59% |
| Hg–Br | 2.979 | 1 | 0.0076 | 0.0263 | 0.0517 | 0.0772 | 0.1156 | 0.1541 | 9% |
| Hg–Br | 3.083 | 1 | 0.0084 | 0.0302 | 0.0594 | 0.0887 | 0.1329 | 0.1771 | −2% |
| Pb–Br | 2.896 | 1 | 0.0023 | 0.0035 | 0.0061 | 0.0089 | 0.0131 | 0.0174 | 84% |
| Pb–Br | 2.923 | 1 | 0.0026 | 0.0042 | 0.0075 | 0.0110 | 0.0162 | 0.0216 | 78% |
| Pb–Br | 2.930 | 1 | 0.0026 | 0.0043 | 0.0076 | 0.0111 | 0.0165 | 0.0219 | 77% |
| Pb–Br | 2.930 | 1 | 0.0027 | 0.0044 | 0.0078 | 0.0114 | 0.0169 | 0.0224 | 78% |
| Pb–Br | 2.935 | 1 | 0.0027 | 0.0045 | 0.0079 | 0.0116 | 0.0172 | 0.0229 | 79% |
| Pb–Br | 2.937 | 1 | 0.0025 | 0.0040 | 0.0071 | 0.0103 | 0.0153 | 0.0203 | 75% |
| Pb–Br | 2.938 | 1 | 0.0025 | 0.0040 | 0.0070 | 0.0102 | 0.0151 | 0.0200 | 83% |
| Pb–Br | 2.938 | 1 | 0.0025 | 0.0041 | 0.0072 | 0.0104 | 0.0155 | 0.0205 | 75% |
| Pb–Br | 2.952 | 1 | 0.0026 | 0.0042 | 0.0074 | 0.0108 | 0.0160 | 0.0212 | 75% |
| Pb–Br | 2.954 | 1 | 0.0035 | 0.0086 | 0.0162 | 0.0241 | 0.0359 | 0.0478 | 58% |
| Pb–Br | 2.958 | 1 | 0.0026 | 0.0043 | 0.0076 | 0.0111 | 0.0165 | 0.0219 | 74% |
| Pb–Br | 2.992 | 1 | 0.0037 | 0.0093 | 0.0177 | 0.0263 | 0.0392 | 0.0522 | 53% |
| Pb–Br | 2.997 | 1 | 0.0030 | 0.0057 | 0.0104 | 0.0153 | 0.0228 | 0.0303 | 53% |
| Pb–Br | 3.003 | 1 | 0.0029 | 0.0055 | 0.0099 | 0.0146 | 0.0218 | 0.0289 | 54% |
| Pb–Br | 3.004 | 1 | 0.0029 | 0.0055 | 0.0099 | 0.0146 | 0.0217 | 0.0289 | 55% |
| Pb–Br | 3.008 | 1 | 0.0031 | 0.0059 | 0.0107 | 0.0158 | 0.0235 | 0.0313 | 51% |
| Pb–Br | 3.018 | 1 | 0.0030 | 0.0057 | 0.0105 | 0.0154 | 0.0229 | 0.0305 | 53% |
| Pb–Br | 3.019 | 1 | 0.0030 | 0.0058 | 0.0105 | 0.0155 | 0.0231 | 0.0307 | 52% |

Where a shell is narrow, a measurement sees its thermal σ² and the static variance of its lengths added together. By kind, and split at any gap of over 0.2 Å, these are:

| Pair | Contacts in the primitive cell | Mean length (Å) | Static variance (Å²) | Thermal σ² at 20 K (Å²) | At 300 K | Range of lengths (Å) | Range of σ² at 300 K |
| --- | --- | --- | --- | --- | --- | --- | --- |
| Mn–Br | 12 | 2.709 | 0.0031 | 0.0042 | 0.0181 | 2.652 to 2.804 | 0.0109 to 0.0316 |
| Sr–Br | 12 | 2.992 | 0.0024 | 0.0029 | 0.0110 | 2.954 to 3.114 | 0.0080 to 0.0236 |
| Cs–Br | 70 | 3.754 | 0.0178 | 0.0066 | 0.0532 | 3.508 to 4.266 | 0.0211 to 0.1808 |
| Hg–Br from 2.68 Å | 4 | 2.712 | 0.0005 | 0.0032 | 0.0219 | 2.678 to 2.734 | 0.0166 to 0.0249 |
| Hg–Br from 2.98 Å | 2 | 3.031 | 0.0027 | 0.0080 | 0.0830 | 2.979 to 3.083 | 0.0772 to 0.0887 |
| Pb–Br | 18 | 2.963 | 0.0014 | 0.0028 | 0.0138 | 2.896 to 3.019 | 0.0089 to 0.0263 |

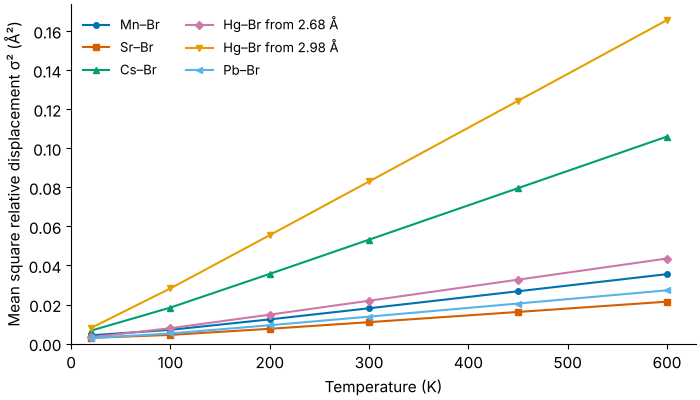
The mean σ² of each kind of near contact in S242. A stiff bond has a small value that rises slowly.

#### Pair distribution

Every pair within 13.5 Å adds a Gaussian of variance σ² at its distance. With ρᵢⱼ(r) the pairs of two elements per Å and per atom, each counted from both of its atoms, ρ the atoms per Å³ and w an element's weight, G(r) = Σ wᵢ·wⱼ·ρᵢⱼ(r)/(⟨w⟩²·r) − 4πr·ρ. Here ρ = 1/35.975. For X-rays w is taken as the atomic number, and for neutrons it is the natural element's scattering length in pymatgen's table. That length is negative for Mn, whose pairs with the other elements give negative peaks. At 300 K, in 1/Å²:

| r (Å) | X-rays | neutrons |
| --- | --- | --- |
| 1.20 | −0.42 | −0.42 |
| 1.30 | −0.45 | −0.45 |
| 1.40 | −0.49 | −0.49 |
| 1.50 | −0.52 | −0.52 |
| 1.60 | −0.56 | −0.56 |
| 1.70 | −0.59 | −0.59 |
| 1.80 | −0.63 | −0.63 |
| 1.90 | −0.66 | −0.66 |
| 2.00 | −0.70 | −0.70 |
| 2.10 | −0.73 | −0.73 |
| 2.20 | −0.77 | −0.77 |
| 2.30 | −0.79 | −0.79 |
| 2.40 | −0.77 | −0.81 |
| 2.50 | −0.63 | −0.82 |
| 2.60 | −0.37 | −0.86 |
| 2.70 | −0.14 | −0.71 |
| 2.80 | 0.29 | 0.05 |
| 2.90 | 1.11 | 1.32 |
| 3.00 | 1.05 | 1.41 |
| 3.10 | 0.00 | 0.19 |
| 3.20 | −0.65 | −0.59 |
| 3.30 | −0.72 | −0.71 |
| 3.40 | −0.43 | −0.46 |
| 3.50 | 0.05 | 0.03 |
| 3.60 | 0.57 | 0.65 |
| 3.70 | 0.93 | 1.22 |
| 3.80 | 1.01 | 1.53 |
| 3.90 | 0.81 | 1.49 |
| 4.00 | 0.49 | 1.21 |
| 4.10 | 0.17 | 0.86 |
| 4.20 | −0.08 | 0.51 |
| 4.30 | −0.26 | 0.12 |
| 4.40 | −0.36 | −0.27 |
| 4.50 | −0.34 | −0.57 |
| 4.60 | −0.19 | −0.71 |
| 4.70 | 0.02 | −0.70 |
| 4.80 | 0.20 | −0.61 |
| 4.90 | 0.26 | −0.53 |
| 5.00 | 0.17 | −0.52 |
| 5.10 | −0.03 | −0.55 |
| 5.20 | −0.23 | −0.55 |
| 5.30 | −0.33 | −0.47 |
| 5.40 | −0.30 | −0.34 |
| 5.50 | −0.16 | −0.21 |
| 5.60 | −0.04 | −0.17 |
| 5.70 | −0.09 | −0.22 |
| 5.80 | −0.28 | −0.25 |
| 5.90 | −0.40 | −0.25 |
| 6.00 | −0.34 | −0.25 |
| 6.10 | −0.05 | −0.12 |
| 6.20 | 0.40 | 0.22 |
| 6.30 | 0.81 | 0.64 |
| 6.40 | 1.00 | 0.93 |
| 6.50 | 0.93 | 1.00 |
| 6.60 | 0.65 | 0.87 |
| 6.70 | 0.29 | 0.63 |
| 6.80 | −0.03 | 0.37 |
| 6.90 | −0.27 | 0.15 |
| 7.00 | −0.41 | −0.01 |
| 7.10 | −0.50 | −0.13 |
| 7.20 | −0.58 | −0.25 |
| 7.30 | −0.66 | −0.39 |
| 7.40 | −0.74 | −0.52 |
| 7.50 | −0.76 | −0.59 |
| 7.60 | −0.67 | −0.56 |
| 7.70 | −0.43 | −0.42 |
| 7.80 | −0.11 | −0.22 |
| 7.90 | 0.18 | −0.04 |
| 8.00 | 0.32 | 0.08 |

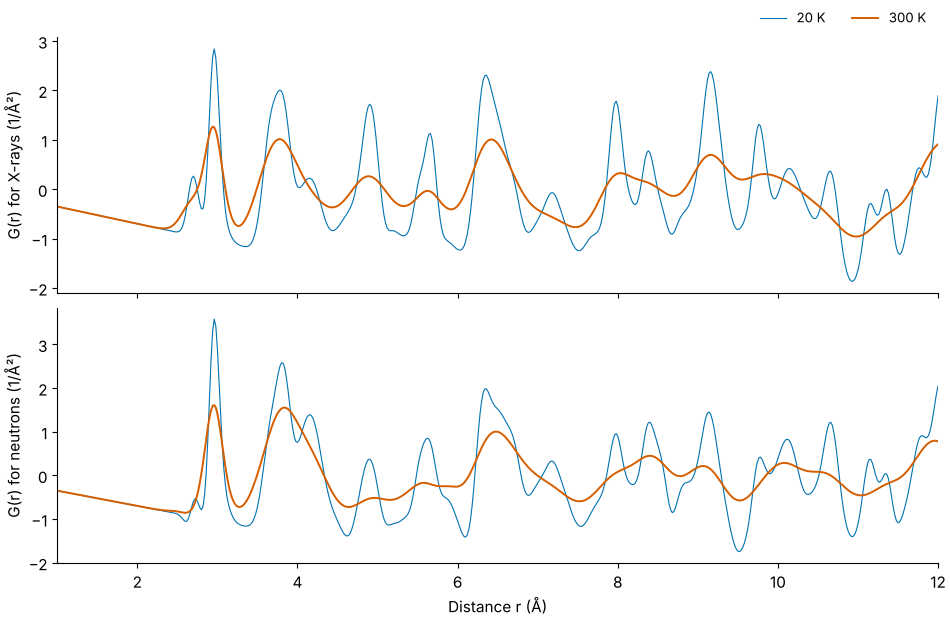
The reduced pair distribution function of S242 at 20 and 300 K, weighted for X-rays and for neutrons. The peaks' widths come from harmonic vibration alone, with no instrument's blur.

#### Kinetic energies and isotopes

An atom's kinetic energy K is half of its share of every mode's energy, and its mean force constant is its mass times its mean square angular frequency. K exceeds the classical 3kT/2 by an amount that, when hot, goes as the force constant over the mass, so among one element's sites the stiffest draws the heavy isotopes most. Modes too soft to count elsewhere are given their classical energy here. For a nominal isotope one unit heavier than the element's mean mass m, whether or not it has one, ln β = (K/kT − 3/2)/(m + 1), to first order in the mass. For the first site below at 300 K that is (40.217/25.852 − 1.5)/(54.94 + 1) = 1.00×10⁻³. Between two phases at equilibrium the difference of their 1000 ln β is the vibrational part of the fractionation, per thousand. In the heaviest elements the nucleus's size matters more.

| Element | Atoms | Nearest neighbour (Å) | K at 20 K (meV) | K at 300 K | K at 600 K | Force constant (N/m) | 1000 ln β at 300 K | At 600 K |
| --- | --- | --- | --- | --- | --- | --- | --- | --- |
| Mn | 1 | 2.652 | 12.301 | 40.217 | 78.281 | 63 | 1.00 | 0.25 |
| Mn | 1 | 2.656 | 12.465 | 40.228 | 78.286 | 64 | 1.00 | 0.25 |
| Br | 1 | 2.923 | 7.741 | 39.401 | 77.869 | 40 | 0.30 | 0.07 |
| Br | 1 | 2.896 | 7.922 | 39.459 | 77.898 | 43 | 0.33 | 0.08 |
| Br | 1 | 2.952 | 7.782 | 39.408 | 77.873 | 40 | 0.30 | 0.08 |
| Br | 1 | 2.954 | 7.885 | 39.466 | 77.902 | 44 | 0.33 | 0.08 |
| Br | 1 | 2.656 | 7.425 | 39.357 | 77.847 | 37 | 0.28 | 0.07 |
| Br | 1 | 2.937 | 7.716 | 39.400 | 77.869 | 40 | 0.30 | 0.07 |
| Br | 1 | 2.766 | 7.979 | 39.374 | 77.855 | 38 | 0.29 | 0.07 |
| Br | 1 | 2.711 | 7.385 | 39.362 | 77.849 | 37 | 0.28 | 0.07 |
| Br | 1 | 2.652 | 7.796 | 39.371 | 77.854 | 38 | 0.28 | 0.07 |
| Br | 1 | 2.727 | 7.590 | 39.382 | 77.860 | 38 | 0.29 | 0.07 |
| Br | 1 | 2.674 | 7.697 | 39.383 | 77.860 | 39 | 0.29 | 0.07 |
| Br | 1 | 2.672 | 7.581 | 39.342 | 77.839 | 36 | 0.27 | 0.07 |
| Br | 1 | 2.734 | 7.638 | 39.393 | 77.865 | 39 | 0.29 | 0.07 |
| Br | 1 | 2.659 | 7.483 | 39.361 | 77.849 | 37 | 0.28 | 0.07 |
| Br | 1 | 2.689 | 7.539 | 39.357 | 77.847 | 37 | 0.28 | 0.07 |
| Br | 1 | 2.766 | 7.964 | 39.372 | 77.854 | 38 | 0.28 | 0.07 |
| Br | 1 | 2.938 | 7.730 | 39.429 | 77.883 | 42 | 0.31 | 0.08 |
| Br | 1 | 2.692 | 7.645 | 39.365 | 77.851 | 37 | 0.28 | 0.07 |
| Br | 1 | 2.955 | 7.842 | 39.467 | 77.903 | 44 | 0.33 | 0.08 |
| Br | 1 | 2.670 | 7.628 | 39.377 | 77.857 | 38 | 0.29 | 0.07 |
| Br | 1 | 2.938 | 7.816 | 39.418 | 77.878 | 41 | 0.31 | 0.08 |
| Br | 1 | 2.930 | 7.835 | 39.405 | 77.871 | 40 | 0.30 | 0.08 |
| Br | 1 | 2.678 | 7.562 | 39.394 | 77.866 | 39 | 0.29 | 0.07 |
| Br | 1 | 2.958 | 7.789 | 39.416 | 77.877 | 41 | 0.31 | 0.08 |
| Sr | 1 | 2.961 | 11.633 | 40.095 | 78.219 | 92 | 0.57 | 0.14 |
| Sr | 1 | 2.954 | 10.964 | 39.963 | 78.152 | 83 | 0.52 | 0.13 |
| Cs | 1 | 3.612 | 4.817 | 38.971 | 77.653 | 20 | 0.06 | 0.01 |
| Cs | 1 | 3.671 | 4.929 | 38.980 | 77.657 | 21 | 0.06 | 0.01 |
| Cs | 1 | 3.668 | 4.916 | 38.978 | 77.656 | 21 | 0.06 | 0.01 |
| Cs | 1 | 3.573 | 4.987 | 38.989 | 77.662 | 22 | 0.06 | 0.02 |
| Cs | 1 | 3.616 | 4.902 | 38.980 | 77.657 | 21 | 0.06 | 0.01 |
| Cs | 1 | 3.528 | 5.114 | 39.006 | 77.670 | 24 | 0.07 | 0.02 |
| Cs | 1 | 3.508 | 5.244 | 39.021 | 77.678 | 26 | 0.07 | 0.02 |
| Cs | 1 | 3.625 | 4.760 | 38.965 | 77.650 | 20 | 0.05 | 0.01 |
| Hg | 1 | 2.678 | 6.205 | 39.203 | 77.770 | 68 | 0.08 | 0.02 |
| Pb | 1 | 2.930 | 6.631 | 39.212 | 77.774 | 72 | 0.08 | 0.02 |
| Pb | 1 | 2.896 | 6.577 | 39.203 | 77.769 | 70 | 0.08 | 0.02 |
| Pb | 1 | 2.923 | 6.694 | 39.220 | 77.778 | 73 | 0.08 | 0.02 |

### Limits

As a test, six supercells were drawn from the harmonic phonons' own distribution of displacements, with zero-point motion. This is the rms force that the harmonic constants miss in them, as a share of the whole, at the first of 100, 300 and 600 K where it passes 40%. A large share need not shift an element's mean frequency much.

| T (K) | All atoms of S242 | Mn | Br | Sr | Cs | Hg | Pb |
| --- | --- | --- | --- | --- | --- | --- | --- |
| 300 | 52% | 45% | 52% | 39% | 51% | 78% | 36% |

The motion is harmonic, so the peaks are symmetric. These values have no error bar of their own. With the force constants interpolated between the supercell's own wave vectors, S242 has imaginary modes down to 1.03i THz, which are left out of any sum that meets them. At q = (−1/2, −1/2, 0) in the conventional cell's reciprocal axes, interpolation gives 1.03i THz, and a supercell that holds that wave vector gives 1.03i THz. So the structure may distort when cold, and values that hang on the lowest modes are unsure. The potential has no spins, so magnetic order, its heat capacity and its coupling to the lattice are left out. In S242 52% of the rms force at 300 K isn't harmonic, so its values at that temperature and above are rough. No separate long-range electric term is added to the phonons, so the splitting of longitudinal from transverse optical modes is missing at Γ and rough near it. The Cs–Br shell has no clear end, as the next distance after 4.266 Å is 4.454 Å. Neutrons are strongly absorbed by natural Hg, and that absorption is left out.

## Carrier masses of Cs8Sr2Mn2HgPb3Br24 (S242)

The bands are VASP's, in r²SCAN, with a Hubbard U where the polymorph has one.

The values are those of state S242, which stands for the polymorph.

### The bands

The cell, in Å, is the one relaxed in r²SCAN+rVV10, with 40 atoms. Tensors below are in its Cartesian frame, directions in square brackets are the nearest short multiples of its vectors, within 8°, and k-points are fractions of its reciprocal vectors.

```
   11.1831     0.0067    -0.0031
    0.0440    11.4271     0.0179
    0.0148     0.1088    11.4193
```

The density was found in r²SCAN+U without spin–orbit coupling, in VASP, with plane waves to 500 eV on a 3×3×3 mesh. rVV10, which serves the forces, is left out. U − J is 1.7 eV on Mn d, as fixed by matching HSE06's moment in this compound. The moments were started opposed, as in the lowest of the calculated orders that fit this cell, and the cell ended with 0.0 μB. That state is kept at every temperature.

VASP printed these iterations, with the energy, its change and the residuals:

```
       N       E                     dE             d eps       ncg     rms          rms(c)
DAV:   1     0.482824499923E+04    0.48282E+04   -0.14058E+05 13440   0.149E+03
DAV:   2     0.111843118728E+03   -0.47164E+04   -0.45254E+04 19860   0.619E+02
DAV:   3    -0.885580890646E+03   -0.99742E+03   -0.96515E+03 24000   0.326E+02
DAV:   4    -0.980711369334E+03   -0.95130E+02   -0.93812E+02 23190   0.979E+01
DAV:   5    -0.988208133948E+03   -0.74968E+01   -0.74330E+01 23040   0.321E+01
DAV:   6    -0.988873911825E+03   -0.66578E+00   -0.66145E+00 20325   0.902E+00    0.370E+01
DAV:   7    -0.889815262731E+03    0.99059E+02   -0.96372E+01 21780   0.551E+01    0.203E+01
DAV:   8    -0.889040224741E+03    0.77504E+00   -0.59653E+00 24210   0.147E+01    0.170E+01
DAV:   9    -0.887252484316E+03    0.17877E+01   -0.77311E+00 22005   0.135E+01    0.101E+01
DAV:  10    -0.887575310898E+03   -0.32283E+00   -0.34525E+00 22110   0.514E+00    0.645E+00
DAV:  11    -0.887685741989E+03   -0.11043E+00   -0.30733E-01 23505   0.259E+00    0.478E+00
DAV:  12    -0.887637570049E+03    0.48172E-01   -0.34411E-01 21690   0.334E+00    0.162E+00
DAV:  13    -0.887638195499E+03   -0.62545E-03   -0.77424E-02 21525   0.103E+00    0.660E-01
DAV:  14    -0.887639246708E+03   -0.10512E-02   -0.63135E-03 23355   0.334E-01    0.431E-01
DAV:  15    -0.887640623334E+03   -0.13766E-02   -0.43228E-03 21570   0.362E-01    0.188E-01
DAV:  16    -0.887640806601E+03   -0.18327E-03   -0.21026E-03 19545   0.138E-01    0.981E-02
DAV:  17    -0.887640934256E+03   -0.12765E-03   -0.25436E-04 13530   0.109E-01    0.862E-02
DAV:  18    -0.887641002208E+03   -0.67953E-04   -0.16749E-04 11325   0.100E-01    0.430E-02
DAV:  19    -0.887641008292E+03   -0.60837E-05   -0.15496E-04 10920   0.839E-02    0.171E-02
DAV:  20    -0.887640986997E+03    0.21295E-04   -0.10166E-04 10290   0.890E-02    0.125E-02
DAV:  21    -0.887641001235E+03   -0.14237E-04   -0.61772E-05  9810   0.758E-02    0.106E-02
DAV:  22    -0.887641022007E+03   -0.20773E-04   -0.51617E-05  9600   0.622E-02    0.806E-03
DAV:  23    -0.887641024210E+03   -0.22023E-05   -0.40368E-05  9255   0.644E-02
   1 F= -.88764102E+03 E0= -.88764102E+03  d E =-.199553E-31  mag=    -0.0000
```

Transport needs the bands' slopes within a few kT of each edge, which a uniform mesh smooths over where a valley is narrow. So the levels were found on a 4×4×4 mesh, and its spacing was then halved at some of the places where a band bends sharply near an edge, the sharpest first. That gave 44 distinct k-points, 36 of them on the uniform mesh. 40 valence and 3 conduction levels come within 1.2 eV of the edges, and BoltzTraP2 fitted each by a Fourier series that reaches 84 Å in real space. The density, the levels and the fit took 20131 s on 60 CPUs (Intel Xeon).

These are the levels in eV that VASP returned at those k-points, beginning with the nearest to either edge. V1 is the highest valence level and C1 the lowest conduction level.

| k | V3 | V2 | V1 | C1 | C2 | C3 |
| --- | --- | --- | --- | --- | --- | --- |
| (0.5, 0, 0) | −0.0506 | 0.3204 | 0.3973 | 2.0920 | 2.2305 | 4.2772 |
| (0, 0, 0) | 0.0327 | 0.4310 | 0.4387 | 2.6352 | 2.7132 | 3.9632 |
| (0.25, 0, 0) | −0.0346 | 0.3664 | 0.4121 | 2.3164 | 2.4245 | 4.2336 |
| (0, 0.25, 0) | 0.0149 | 0.3615 | 0.4035 | 2.6793 | 2.7092 | 3.9480 |
| (0.5, 0.25, 0) | −0.0988 | 0.2796 | 0.3009 | 2.1312 | 2.1884 | 4.1461 |
| (0, 0.5, 0) | −0.0398 | 0.3380 | 0.3969 | 2.7049 | 2.7302 | 3.8875 |
| (0.5, 0.5, 0) | −0.0815 | 0.2113 | 0.2886 | 2.1443 | 2.1743 | 4.0502 |
| (0.5, 0.375, 0) | −0.0878 | 0.2252 | 0.2912 | 2.1574 | 2.1613 | 4.0755 |
| (0.5, 0.5, 0.125) | −0.0777 | 0.1783 | 0.2460 | 2.1669 | 2.1970 | 3.8575 |
| (0.5, 0, 0.25) | −0.0508 | 0.1663 | 0.2515 | 2.1721 | 2.2700 | 4.1133 |
| (0.5, 0.375, −0.125) | −0.0865 | 0.1898 | 0.2511 | 2.1795 | 2.1842 | 3.8883 |
| (0.25, 0.25, 0) | −0.0578 | 0.3071 | 0.3441 | 2.3564 | 2.3993 | 4.0727 |
| (0.25, −0.25, 0) | −0.0560 | 0.3116 | 0.3393 | 2.3557 | 2.3992 | 4.0618 |
| (0.25, 0.5, 0) | −0.0663 | 0.2586 | 0.3306 | 2.3730 | 2.4006 | 3.9562 |
| (0.375, 0.5, 0) | −0.0779 | 0.2224 | 0.2990 | 2.2046 | 2.2338 | 4.0191 |
| (0.5, 0.25, 0.25) | −0.0825 | 0.1392 | 0.1402 | 2.2103 | 2.2452 | 3.7872 |
| (0.5, 0.25, −0.25) | −0.0714 | 0.1377 | 0.1531 | 2.2111 | 2.2499 | 3.7858 |
| (0.375, 0.375, 0) | −0.0840 | 0.2340 | 0.3024 | 2.2161 | 2.2208 | 4.0476 |
| (0.5, 0.5, 0.25) | −0.0701 | 0.0962 | 0.1364 | 2.2232 | 2.2535 | 3.6209 |
| (0.375, 0.5, −0.125) | −0.0739 | 0.1906 | 0.2576 | 2.2267 | 2.2561 | 3.8335 |
| (0.375, 0.5, 0.125) | −0.0756 | 0.1903 | 0.2569 | 2.2271 | 2.2564 | 3.8322 |
| (0, 0, 0.25) | 0.0610 | 0.2777 | 0.3005 | 2.7143 | 2.7440 | 3.9636 |
| (0.375, 0.375, −0.125) | −0.0836 | 0.1999 | 0.2632 | 2.2378 | 2.2434 | 3.8656 |
| (0, 0.5, 0.25) | −0.0145 | 0.2665 | 0.2913 | 2.7841 | 2.8102 | 3.4954 |
| (0.5, 0, 0.5) | −0.0710 | −0.0235 | 0.1294 | 2.2571 | 2.3209 | 3.8582 |
| (0, 0.25, −0.25) | 0.0417 | 0.2557 | 0.2737 | 2.7590 | 2.7653 | 3.6580 |
| (0.25, 0, −0.25) | −0.0313 | 0.2085 | 0.2683 | 2.3935 | 2.4603 | 4.0264 |
| (0.25, 0, 0.25) | −0.0167 | 0.2054 | 0.2667 | 2.3941 | 2.4621 | 4.0292 |
| (0, 0.25, 0.25) | 0.0545 | 0.2505 | 0.2664 | 2.7582 | 2.7593 | 3.6607 |
| (0.5, 0.25, 0.5) | −0.0496 | −0.0354 | −0.0125 | 2.2953 | 2.3142 | 3.6149 |
| (0.5, 0.5, 0.5) | −0.1432 | −0.0043 | −0.0015 | 2.3073 | 2.3382 | 3.4122 |
| (0, 0.5, 0.5) | 0.0323 | 0.2082 | 0.2086 | 2.8708 | 2.8981 | 3.2895 |
| (0.25, 0.25, −0.25) | −0.0418 | 0.1793 | 0.1999 | 2.4333 | 2.4573 | 3.7171 |
| (0.25, 0.5, −0.25) | −0.0645 | 0.1628 | 0.1971 | 2.4487 | 2.4768 | 3.5526 |
| (0.25, 0.5, 0.25) | −0.0693 | 0.1616 | 0.1956 | 2.4502 | 2.4783 | 3.5518 |
| (0.25, −0.25, 0.25) | −0.0279 | 0.1813 | 0.1921 | 2.4338 | 2.4586 | 3.7141 |
| (0.25, 0.25, 0.25) | −0.0226 | 0.1746 | 0.1859 | 2.4335 | 2.4540 | 3.7194 |
| (0.25, −0.25, −0.25) | −0.0394 | 0.1815 | 0.1827 | 2.4318 | 2.4519 | 3.7163 |
| (0, 0, 0.5) | 0.0941 | 0.0947 | 0.1683 | 2.7842 | 2.8005 | 3.8278 |
| (0, 0.25, 0.5) | 0.0921 | 0.1492 | 0.1494 | 2.8210 | 2.8454 | 3.4891 |
| (0.25, 0, 0.5) | −0.0267 | −0.0192 | 0.1402 | 2.4768 | 2.5082 | 3.8500 |
| (0.25, 0.5, 0.5) | −0.0842 | 0.0799 | 0.0810 | 2.5316 | 2.5606 | 3.3457 |
| (0.25, 0.25, 0.5) | 0.0145 | 0.0244 | 0.0324 | 2.5161 | 2.5189 | 3.5464 |
| (0.25, −0.25, 0.5) | 0.0153 | 0.0271 | 0.0305 | 2.5156 | 2.5181 | 3.5463 |

BoltzTraP2 returned 0.4387 eV for the valence band's top and 2.0924 eV for the conduction band's bottom. Their difference is a gap of 1.654 eV, against 1.333 eV in the run that relaxed the cell, which had rVV10 and other settings, and no Hubbard term. The gap is left as it is, with no hybrid's correction.

A series can swing between its points, so 36 further k-points beside the edges were calculated and kept out of the fit:

| k | V1 calculated | V1 fitted | C1 calculated | C1 fitted |
| --- | --- | --- | --- | --- |
| (−0.007, 0.011, 0.018) | 0.4375 | 0.4375 | 2.6353 | 2.6353 |
| (0.039, −0.028, 0.013) | 0.4357 | 0.4354 | 2.6240 | 2.6248 |
| (0.024, 0.071, −0.048) | 0.4229 | 0.4218 | 2.6380 | 2.6374 |
| (0.102, −0.057, −0.088) | 0.4050 | 0.4035 | 2.5726 | 2.5770 |
| (−0.007, 0.261, 0.018) | 0.4010 | 0.4009 | 2.6825 | 2.6824 |
| (0.039, 0.222, 0.013) | 0.4049 | 0.4044 | 2.6592 | 2.6598 |
| (0.024, 0.321, −0.048) | 0.3923 | 0.3926 | 2.6990 | 2.6981 |
| (0.102, 0.193, −0.088) | 0.3789 | 0.3793 | 2.5978 | 2.6019 |
| (−0.007, −0.489, 0.018) | 0.3962 | 0.3961 | 2.7050 | 2.7049 |
| (0.039, 0.472, 0.013) | 0.3940 | 0.3939 | 2.6925 | 2.6932 |
| (0.024, −0.429, −0.048) | 0.3900 | 0.3894 | 2.7033 | 2.7027 |
| (0.102, 0.443, −0.088) | 0.3648 | 0.3642 | 2.6366 | 2.6411 |
| (0.243, 0.011, 0.018) | 0.4117 | 0.4115 | 2.3289 | 2.3294 |
| (0.289, −0.028, 0.013) | 0.4056 | 0.4047 | 2.2563 | 2.2544 |
| (0.274, 0.071, −0.048) | 0.3909 | 0.3886 | 2.2851 | 2.2843 |
| (0.352, −0.057, −0.088) | 0.3728 | 0.3700 | 2.1882 | 2.1854 |
| (0.493, 0.011, 0.018) | 0.3961 | 0.3960 | 2.0928 | 2.0927 |
| (−0.461, −0.028, 0.013) | 0.3951 | 0.3944 | 2.0988 | 2.0983 |
| (−0.476, 0.071, −0.048) | 0.3785 | 0.3763 | 2.1014 | 2.1009 |
| (−0.398, −0.057, −0.088) | 0.3692 | 0.3657 | 2.1458 | 2.1438 |
| (0.493, 0.011, 0.268) | 0.2355 | 0.2361 | 2.1815 | 2.1815 |
| (−0.461, −0.028, 0.263) | 0.2385 | 0.2381 | 2.1853 | 2.1846 |
| (−0.476, 0.071, 0.202) | 0.2817 | 0.2794 | 2.1536 | 2.1531 |
| (−0.398, −0.057, 0.162) | 0.3228 | 0.3183 | 2.1715 | 2.1692 |
| (0.493, 0.261, 0.018) | 0.2986 | 0.2983 | 2.1346 | 2.1347 |
| (−0.461, 0.222, 0.013) | 0.3038 | 0.3034 | 2.1301 | 2.1293 |
| (−0.476, 0.321, −0.048) | 0.2893 | 0.2897 | 2.1550 | 2.1548 |
| (−0.398, 0.193, −0.088) | 0.3009 | 0.2976 | 2.1687 | 2.1663 |
| (0.493, 0.261, 0.268) | 0.1190 | 0.1199 | 2.2224 | 2.2223 |
| (−0.461, 0.222, 0.263) | 0.1455 | 0.1443 | 2.2157 | 2.2149 |
| (−0.476, 0.321, 0.202) | 0.1833 | 0.1823 | 2.2064 | 2.2059 |
| (−0.398, 0.193, 0.162) | 0.2542 | 0.2525 | 2.1933 | 2.1908 |
| (0.493, −0.489, 0.018) | 0.2878 | 0.2878 | 2.1451 | 2.1451 |
| (−0.461, 0.472, 0.013) | 0.2891 | 0.2891 | 2.1513 | 2.1512 |
| (−0.476, −0.429, −0.048) | 0.2829 | 0.2827 | 2.1540 | 2.1541 |
| (−0.398, 0.443, −0.088) | 0.2748 | 0.2751 | 2.1992 | 2.1989 |

Over all the bands, weighted by how near each level is to its edge, the root mean square miss is 1.2 meV. The series doesn't overshoot the calculated edges.

### Valleys and band edges

A valley is a minimum of a band's distance from the gap. Minima with a barrier of under 15 meV between them count as one valley, which is placed at a point of symmetry if it holds one, and its depth is that of its lowest point. These lie within 0.3 eV of their edge. Copies are those that symmetry makes, less any that are joined in that way, and more copies or bands hold more carriers at the same energy. Each band here holds one electron to a cell, since the two spins are counted apart.

| Carriers | k | Depth (eV) | Copies | Bands |
| --- | --- | --- | --- | --- |
| holes | (0, 0, 0) | 0.000 | 1 | 2 |
| electrons | (0.5, 0, 0) | 0.000 | 1 | 1 |
| electrons | (0.5, 0.5, 0) | 0.052 | 1 | 1 |

The highest valence band is 0.45 eV wide among the calculated points, and the lowest conduction band 0.81 eV.

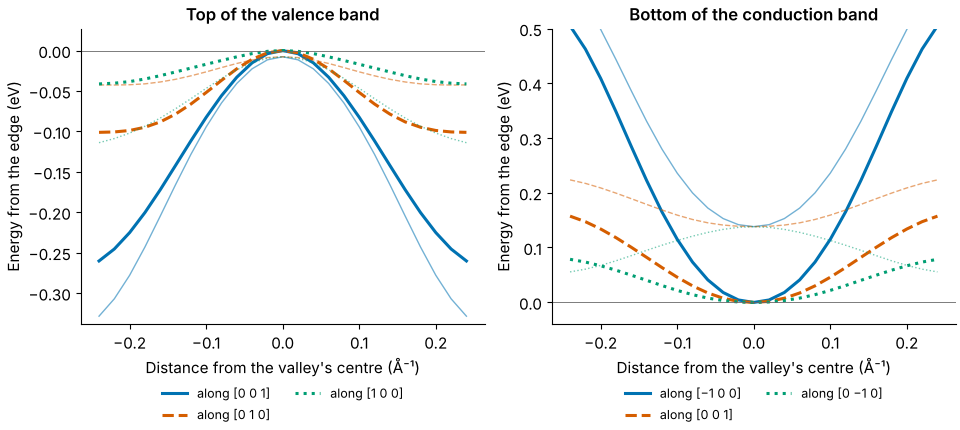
The interpolated bands of Cs8Sr2Mn2HgPb3Br24 (S242) near each edge, in r²SCAN+U, along the three principal axes of that side's conductivity. Thick lines are the band at the edge, and thin ones any of the next three that come into view. The two panels have their own scales.

The band at the holes' edge, in eV from that edge, through k = (0, 0, 0):

| Distance (Å⁻¹) | Along [0 0 1] | Along [0 1 0] | Along [1 0 0] |
| --- | --- | --- | --- |
| −0.24 | −0.2603 | −0.1012 | −0.0413 |
| −0.22 | −0.2455 | −0.1007 | −0.0404 |
| −0.20 | −0.2252 | −0.0989 | −0.0384 |
| −0.18 | −0.2004 | −0.0949 | −0.0352 |
| −0.16 | −0.1722 | −0.0883 | −0.0311 |
| −0.14 | −0.1421 | −0.0786 | −0.0265 |
| −0.12 | −0.1118 | −0.0662 | −0.0217 |
| −0.10 | −0.0826 | −0.0519 | −0.0170 |
| −0.08 | −0.0559 | −0.0369 | −0.0123 |
| −0.06 | −0.0330 | −0.0226 | −0.0078 |
| −0.04 | −0.0152 | −0.0108 | −0.0038 |
| −0.02 | −0.0039 | −0.0028 | −0.0010 |
| 0.00 | 0.0000 | 0.0000 | 0.0000 |
| 0.02 | −0.0039 | −0.0028 | −0.0010 |
| 0.04 | −0.0152 | −0.0108 | −0.0038 |
| 0.06 | −0.0330 | −0.0226 | −0.0078 |
| 0.08 | −0.0559 | −0.0369 | −0.0123 |
| 0.10 | −0.0826 | −0.0519 | −0.0170 |
| 0.12 | −0.1118 | −0.0662 | −0.0217 |
| 0.14 | −0.1421 | −0.0786 | −0.0265 |
| 0.16 | −0.1722 | −0.0883 | −0.0311 |
| 0.18 | −0.2004 | −0.0949 | −0.0352 |
| 0.20 | −0.2252 | −0.0989 | −0.0384 |
| 0.22 | −0.2455 | −0.1007 | −0.0404 |
| 0.24 | −0.2603 | −0.1012 | −0.0413 |

Its rise is its mean move away from the gap at ±0.04 Å⁻¹, and a parabola has m/mₑ = 3.81 eV Å² × k² over that rise. These masses are the fitted series' at this one point, and the next section's average over all the warm carriers.

| Along | Rise (meV) | Mass (mₑ) |
| --- | --- | --- |
| [0 0 1] | 15.20 | 0.40 |
| [0 1 0] | 10.80 | 0.56 |
| [1 0 0] | 3.80 | 1.6 |

The band at the electrons' edge, in eV from that edge, through k = (0.5, 0, 0):

| Distance (Å⁻¹) | Along [−1 0 0] | Along [0 0 1] | Along [0 −1 0] |
| --- | --- | --- | --- |
| −0.24 | 0.5051 | 0.1573 | 0.0784 |
| −0.22 | 0.4628 | 0.1472 | 0.0734 |
| −0.20 | 0.4091 | 0.1338 | 0.0666 |
| −0.18 | 0.3483 | 0.1180 | 0.0585 |
| −0.16 | 0.2847 | 0.1004 | 0.0494 |
| −0.14 | 0.2226 | 0.0820 | 0.0400 |
| −0.12 | 0.1652 | 0.0634 | 0.0305 |
| −0.10 | 0.1150 | 0.0457 | 0.0216 |
| −0.08 | 0.0733 | 0.0299 | 0.0138 |
| −0.06 | 0.0408 | 0.0169 | 0.0075 |
| −0.04 | 0.0178 | 0.0073 | 0.0031 |
| −0.02 | 0.0041 | 0.0015 | 0.0004 |
| 0.00 | −0.0004 | −0.0004 | −0.0004 |
| 0.02 | 0.0041 | 0.0015 | 0.0004 |
| 0.04 | 0.0178 | 0.0073 | 0.0031 |
| 0.06 | 0.0408 | 0.0169 | 0.0075 |
| 0.08 | 0.0733 | 0.0299 | 0.0138 |
| 0.10 | 0.1150 | 0.0457 | 0.0216 |
| 0.12 | 0.1652 | 0.0634 | 0.0305 |
| 0.14 | 0.2226 | 0.0820 | 0.0400 |
| 0.16 | 0.2847 | 0.1004 | 0.0494 |
| 0.18 | 0.3483 | 0.1180 | 0.0585 |
| 0.20 | 0.4091 | 0.1338 | 0.0666 |
| 0.22 | 0.4628 | 0.1472 | 0.0734 |
| 0.24 | 0.5051 | 0.1573 | 0.0784 |

Its rises and masses are found in the same way.

| Along | Rise (meV) | Mass (mₑ) |
| --- | --- | --- |
| [−1 0 0] | 18.20 | 0.33 |
| [0 0 1] | 7.70 | 0.79 |
| [0 −1 0] | 3.50 | 1.7 |

### Effective masses

The mass that counts for conduction averages over every valley and band that the carriers occupy. With one time τ between collisions, σ = ne²τ/m, so the calculated σ/τ and n give the tensor 1/m without any knowledge of τ.

For holes at 300 K, BoltzTraP2 returned these densities and conductivities, with σ/τ in 10¹⁶ S/(m s):

| Fermi level into the band (eV) | Holes per cm³ | xx | xy | xz | yy | yz | zz |
| --- | --- | --- | --- | --- | --- | --- | --- |
| −0.200 | 1.00×10¹⁶ | 0.0146 | 0.0001 | 0.0004 | 0.0208 | 0.0013 | 0.0609 |
| −0.180 | 2.17×10¹⁶ | 0.0317 | 0.0002 | 0.0008 | 0.0451 | 0.0028 | 0.1320 |
| −0.160 | 4.71×10¹⁶ | 0.0687 | 0.0004 | 0.0017 | 0.0978 | 0.0060 | 0.2859 |
| −0.140 | 1.02×10¹⁷ | 0.1489 | 0.0008 | 0.0036 | 0.2117 | 0.0130 | 0.6194 |
| −0.120 | 2.21×10¹⁷ | 0.3223 | 0.0018 | 0.0078 | 0.4581 | 0.0282 | 1.3408 |
| −0.100 | 4.77×10¹⁷ | 0.6963 | 0.0038 | 0.0168 | 0.9890 | 0.0609 | 2.8977 |
| −0.080 | 1.03×10¹⁸ | 1.4987 | 0.0081 | 0.0362 | 2.1256 | 0.1311 | 6.2410 |
| −0.060 | 2.20×10¹⁸ | 3.2005 | 0.0172 | 0.0773 | 4.5252 | 0.2794 | 13.3458 |
| −0.040 | 4.65×10¹⁸ | 6.7265 | 0.0353 | 0.1620 | 9.4515 | 0.5850 | 28.1283 |
| −0.020 | 9.57×10¹⁸ | 13.7149 | 0.0690 | 0.3285 | 19.0462 | 1.1846 | 57.6834 |
| 0.000 | 1.89×10¹⁹ | 26.5604 | 0.1258 | 0.6296 | 36.1541 | 2.2670 | 112.9410 |
| +0.020 | 3.50×10¹⁹ | 47.7110 | 0.2106 | 1.1117 | 63.0314 | 4.0045 | 206.7930 |
| +0.040 | 6.02×10¹⁹ | 78.1237 | 0.3221 | 1.7755 | 99.2340 | 6.4409 | 348.9470 |
| +0.060 | 9.57×10¹⁹ | 116.0480 | 0.4422 | 2.5525 | 140.6030 | 9.4580 | 541.0450 |

Between those rows, the 1.0×10¹⁷ holes per cm³ of a net doping of 10¹⁷ have this σ/τ, in the same unit:

```
    0.1461     0.0008     0.0035
    0.0008     0.2077     0.0128
    0.0035     0.0128     0.6075
```

Dividing by ne²/mₑ = 0.2818, also in that unit, gives 1/m in 1/mₑ:

```
    0.518     0.003     0.013
    0.003     0.737     0.045
    0.013     0.045     2.156
```

Its principal masses are 0.46 along [0 0 1], 1.4 along [0 1 0] and 1.9 along [1 0 0]. The conductivity mass of grains side by side is their harmonic mean, 0.879 mₑ. The Fermi level lies 0.141 eV from the edge, inside the gap, where one parabolic band of free electrons would hold 1.09×10¹⁷ per cm³. The density-of-states mass is therefore (1.00×10¹⁷/1.09×10¹⁷)^(2/3) = 0.942 mₑ.

With four different tenths of the k-points left out of the fit, though never the two at the edges, the conductivity mass is 0.8770, 0.8823, 0.8904 and 0.9003. Its largest change, 0.021 mₑ, is taken as the error from the sampling.

For electrons at 300 K, BoltzTraP2 returned these densities and conductivities, with σ/τ in 10¹⁶ S/(m s):

| Fermi level into the band (eV) | Electrons per cm³ | xx | xy | xz | yy | yz | zz |
| --- | --- | --- | --- | --- | --- | --- | --- |
| −0.174 | 1.27×10¹⁶ | 0.1083 | −0.0001 | −0.0001 | 0.0148 | 0.0004 | 0.0387 |
| −0.154 | 2.74×10¹⁶ | 0.2346 | −0.0002 | −0.0002 | 0.0320 | 0.0008 | 0.0839 |
| −0.134 | 5.94×10¹⁶ | 0.5081 | −0.0003 | −0.0004 | 0.0693 | 0.0017 | 0.1817 |
| −0.114 | 1.28×10¹⁷ | 1.0992 | −0.0007 | −0.0009 | 0.1498 | 0.0037 | 0.3929 |
| −0.094 | 2.77×10¹⁷ | 2.3725 | −0.0016 | −0.0020 | 0.3230 | 0.0080 | 0.8477 |
| −0.074 | 5.96×10¹⁷ | 5.0962 | −0.0033 | −0.0043 | 0.6918 | 0.0172 | 1.8186 |
| −0.054 | 1.27×10¹⁸ | 10.8385 | −0.0068 | −0.0091 | 1.4627 | 0.0367 | 3.8581 |
| −0.034 | 2.64×10¹⁸ | 22.6092 | −0.0133 | −0.0190 | 3.0145 | 0.0774 | 8.0074 |
| −0.014 | 5.32×10¹⁸ | 45.5787 | −0.0231 | −0.0383 | 5.9372 | 0.1588 | 15.9870 |
| +0.006 | 1.02×10¹⁹ | 87.2425 | −0.0324 | −0.0735 | 10.9062 | 0.3134 | 30.0889 |
| +0.026 | 1.83×10¹⁹ | 156.5010 | −0.0266 | −0.1346 | 18.3281 | 0.5868 | 52.5726 |
| +0.046 | 3.07×10¹⁹ | 262.3290 | 0.0212 | −0.2368 | 27.9990 | 1.0300 | 84.9138 |
| +0.066 | 4.83×10¹⁹ | 412.6410 | 0.1394 | −0.4011 | 39.0438 | 1.6723 | 127.2130 |
| +0.086 | 7.20×10¹⁹ | 612.8150 | 0.3354 | −0.6456 | 50.1137 | 2.4824 | 177.5600 |

Between those rows, the 1.0×10¹⁷ electrons per cm³ of a net doping of 10¹⁷ have this σ/τ, in the same unit:

```
    0.8555    -0.0006    -0.0007
   -0.0006     0.1167     0.0029
   -0.0007     0.0029     0.3059
```

Dividing by ne²/mₑ = 0.2818, also in that unit, gives 1/m in 1/mₑ:

```
    3.036    -0.002    -0.003
   -0.002     0.414     0.010
   -0.003     0.010     1.085
```

Its principal masses are 0.33 along [1 0 0], 0.92 along [0 0 1] and 2.4 along [0 1 0]. The conductivity mass of grains side by side is their harmonic mean, 0.661 mₑ. The Fermi level lies 0.120 eV from the edge, inside the gap, where one parabolic band of free electrons would hold 2.39×10¹⁷ per cm³. The density-of-states mass is therefore (1.00×10¹⁷/2.39×10¹⁷)^(2/3) = 0.560 mₑ.

With four different tenths of the k-points left out of the fit, though never the two at the edges, the conductivity mass is 0.6583, 0.6637, 0.6592 and 0.6509. Its largest change, 0.011 mₑ, is taken as the error from the sampling. BoltzTraP2's four fits and sums, for both carriers, took 13 s on 4 CPUs (Intel Xeon @ 2.80GHz).

Hotter carriers reach further from the edge, where a band is no longer a parabola and other valleys begin:

| Carriers | T (K) | Lightest | Middle | Heaviest | Conductivity mass | Density-of-states mass |
| --- | --- | --- | --- | --- | --- | --- |
| holes | 300 | 0.463 | 1.36 | 1.93 | 0.879 | 0.942 |
| holes | 600 | 0.550 | 2.31 | 2.66 | 1.14 | 1.10 |
| holes | 900 | 0.674 | 3.29 | 3.38 | 1.44 | 1.15 |
| electrons | 300 | 0.329 | 0.921 | 2.42 | 0.661 | 0.560 |
| electrons | 600 | 0.336 | 1.30 | 4.32 | 0.754 | 0.679 |
| electrons | 900 | 0.347 | 1.80 | 6.70 | 0.837 | 0.737 |

### The undoped crystal

A band holds carriers as N = 2(m kT/2πħ²)^(3/2) levels at its edge would, with m the density-of-states mass above. Heat then excites nᵢ = √(N_c N_v) exp(−E_g/2kT) of each kind. The gap is 1.654 eV, as these bands have it, and is kept at its value for atoms at rest.

| T (K) | N_c (per cm³) | N_v (per cm³) | E_g/2kT | nᵢ (per cm³) | Fermi level above the valence top (eV) |
| --- | --- | --- | --- | --- | --- |
| 300 | 1.05×10¹⁹ | 2.30×10¹⁹ | 31.98 | 2.00×10⁵ | 0.837 |
| 600 | 3.97×10¹⁹ | 8.24×10¹⁹ | 15.99 | 6.49×10¹² | 0.846 |
| 900 | 8.24×10¹⁹ | 1.62×10²⁰ | 10.66 | 2.71×10¹⁵ | 0.853 |

### The Hall effect

With one kind of carrier alone, a Hall measurement gives n/r in place of the carriers' density n. With one time between collisions, the factor r is 1 for a single parabolic band, and departs from it where bands are warped or where light and heavy carriers conduct together. The sums were taken on a mesh of 45×45×45. For each carrier, S is the sum of v²(−∂f/∂E) along an axis, in 1/mₑ, and A is that of the slopes times the band's curvature in the plane of two axes, in 1/mₑ². For a field along axis 3, r₃ = A₁₂/(S₁S₂), and likewise for the others. None is given where the carriers would have to move along an axis with a mass over 3, since they would hop. A time that changes with energy would raise r. The fit and these sums took 5 s on 16 CPUs (Intel Xeon).

For holes, axes 1, 2 and 3 lie along [0 0 1], [0 1 0] and [1 0 0].

| T (K) | Per cm³ | S₁ | S₂ | S₃ | A₂₃ | A₁₃ | A₁₂ | r₁ | r₂ | r₃ |
| --- | --- | --- | --- | --- | --- | --- | --- | --- | --- | --- |
| 300 | 10¹⁷ | 2.158 | 0.7355 | 0.5182 | 0.1311 | 1.065 | 1.670 | 0.34 | 0.95 | 1.05 |
| 300 | 10¹⁹ | 2.139 | 0.7035 | 0.5079 | 0.1053 | 1.027 | 1.586 | 0.29 | 0.95 | 1.05 |
| 300 | 10²⁰ | 2.002 | 0.5139 | 0.4269 | −0.01107 | 0.7478 | 1.091 | −0.05 | 0.87 | 1.06 |
| 600 | 10¹⁷ | 1.817 | 0.4326 | 0.3758 | 0.001297 | 0.5416 | 0.8693 | 0.01 | 0.79 | 1.11 |
| 600 | 10¹⁹ | 1.806 | 0.4227 | 0.3711 | −0.002861 | 0.5242 | 0.8430 | −0.02 | 0.78 | 1.10 |
| 600 | 10²⁰ | 1.706 | 0.3465 | 0.3328 | −0.02768 | 0.3815 | 0.6406 | −0.24 | 0.67 | 1.08 |
| 900 | 10¹⁷ | 1.484 | 0.2964 | 0.3036 | −0.01953 | 0.2610 | 0.4993 | −0.22 | 0.58 | 1.14 |
| 900 | 10¹⁹ | 1.474 | 0.2917 | 0.3012 | −0.02056 | 0.2517 | 0.4866 | −0.23 | 0.57 | 1.13 |
| 900 | 10²⁰ | 1.389 | 0.2536 | 0.2811 | −0.02695 | 0.1730 | 0.3831 | −0.38 | 0.44 | 1.09 |

For electrons, axes 1, 2 and 3 lie along [−1 0 0], [0 0 1] and [0 −1 0].

| T (K) | Per cm³ | S₁ | S₂ | S₃ | A₂₃ | A₁₃ | A₁₂ | r₁ | r₂ | r₃ |
| --- | --- | --- | --- | --- | --- | --- | --- | --- | --- | --- |
| 300 | 10¹⁷ | 3.037 | 1.086 | 0.4140 | 0.4594 | 1.260 | 3.307 | 1.02 | 1.00 | 1.00 |
| 300 | 10¹⁹ | 3.039 | 1.049 | 0.3803 | 0.4063 | 1.159 | 3.198 | 1.02 | 1.00 | 1.00 |
| 300 | 10²⁰ | 3.005 | 0.8102 | 0.2100 | 0.1593 | 0.6405 | 2.457 | 0.94 | 1.01 | 1.01 |
| 600 | 10¹⁷ | 2.979 | 0.7678 | 0.2315 | 0.2062 | 0.7041 | 2.317 | 1.16 | 1.02 | 1.01 |
| 600 | 10¹⁹ | 2.975 | 0.7473 | 0.2200 | 0.1904 | 0.6690 | 2.253 | 1.16 | 1.02 | 1.01 |
| 600 | 10²⁰ | 2.939 | 0.5928 | 0.1476 | 0.09693 | 0.4472 | 1.767 | 1.11 | 1.03 | 1.01 |
| 900 | 10¹⁷ | 2.881 | 0.5556 | 0.1492 | 0.1105 | 0.4464 | 1.634 | 1.33 | 1.04 | 1.02 |
| 900 | 10¹⁹ | 2.877 | 0.5437 | 0.1441 | 0.1043 | 0.4307 | 1.596 | 1.33 | 1.04 | 1.02 |
| 900 | 10²⁰ | 2.835 | 0.4477 | 0.1078 | 0.06261 | 0.3171 | 1.287 | 1.30 | 1.04 | 1.01 |

### Limits

A mass's error bar is its largest change when a tenth of the k-points is left out of the fit. That covers the sampling alone, and not the functional or the model. Spin–orbit coupling is left out of S242, though heavy elements make up much of a band edge in the run that relaxed the cell, so that side's mass is uncertain. Any open shell's filling is the one in which the run settled, and wasn't compared with others. No Boltzmann mobility is given. Moments that heat has disordered would scatter the carriers and change their bands, which this calculation leaves out. Whether the crystal can be doped is a question for its defects.

## Thermoelectric transport in Cs8Sr2Mn2HgPb3Br24 (S242)

The bands are VASP's, in r²SCAN, with a Hubbard U where the polymorph has one.

The values are those of state S242, which stands for the polymorph. The bands, and any rates of scattering, are those of the calculation of the carriers.

### From the bands alone

The Seebeck coefficient S is the mean entropy that a carrier takes with it, over its charge. It depends on how the time between collisions changes with energy, and not on its size, so with few carriers, all of one kind, the bands nearly settle it. Rigid bands are filled to each doping. Two simple models show how much it hangs on the scattering: one time for all carriers, and a rate in proportion to the density of states, as sound waves give. σ/τ is the conductivity for each second of that one time. A mean S is tr(σS)/tr σ, in which each direction counts by its conductivity, so off-diagonal terms can put it outside the three entries shown. The second model's rate can turn the sign of S, which is that model's doing and no prediction. Where heat excites about as many carriers as the doping gives, electrons and holes cancel in S, which then hangs on the gap and on the ratio of their times.

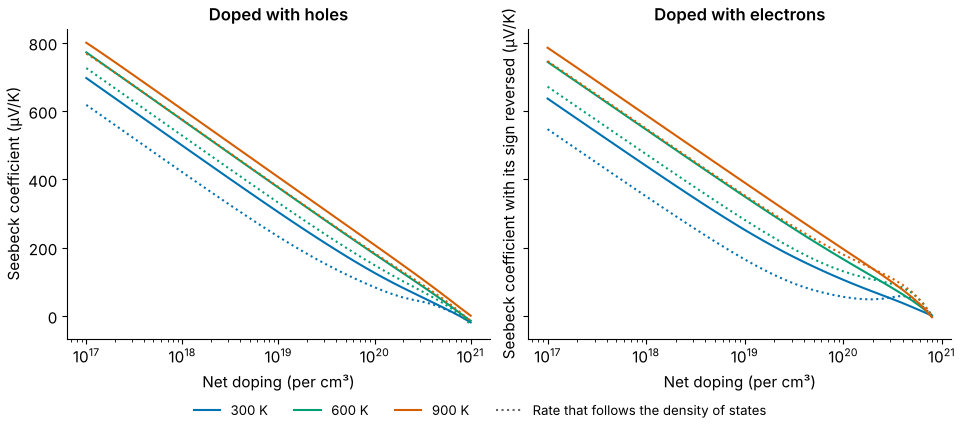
The Seebeck coefficient of Cs8Sr2Mn2HgPb3Br24 (S242) from its bands alone, for grains side by side. Solid lines give every carrier the same time between collisions, and dotted ones a rate of scattering in proportion to the density of states.

With holes, BoltzTraP2's sums give the following, with S in μV/K:

| T (K) | Net doping per cm³ | Fermi level into the band (eV) | S xx | S yy | S zz | Mean S | Mean S in the second model | σ/τ (S/(m s)) |
| --- | --- | --- | --- | --- | --- | --- | --- | --- |
| 300 | 10¹⁷ | −0.141 | +691 | +667 | +709 | +697 | +618 | 3.20×10¹⁵ |
| 300 | 3×10¹⁷ | −0.112 | +596 | +573 | +614 | +603 | +524 | 9.61×10¹⁵ |
| 300 | 10¹⁸ | −0.081 | +492 | +469 | +511 | +499 | +421 | 3.20×10¹⁶ |
| 300 | 3×10¹⁸ | −0.052 | +398 | +376 | +417 | +405 | +329 | 9.56×10¹⁶ |
| 300 | 10¹⁹ | −0.019 | +297 | +274 | +315 | +304 | +232 | 3.15×10¹⁷ |
| 300 | 3×10¹⁹ | +0.015 | +207 | +185 | +227 | +215 | +154 | 9.13×10¹⁷ |
| 300 | 10²⁰ | +0.062 | +115 | +93 | +137 | +126 | +84 | 2.76×10¹⁸ |
| 300 | 3×10²⁰ | +0.131 | +48 | +20 | +65 | +58 | +43 | 6.63×10¹⁸ |
| 300 | 10²¹ | +0.312 | +19 | +9 | −34 | −18 | −16 | 9.33×10¹⁸ |
| 600 | 10¹⁷ | −0.347 | +769 | +738 | +781 | +772 | +726 | 2.47×10¹⁵ |
| 600 | 3×10¹⁷ | −0.290 | +674 | +643 | +687 | +678 | +632 | 7.40×10¹⁵ |
| 600 | 10¹⁸ | −0.228 | +571 | +539 | +583 | +574 | +528 | 2.46×10¹⁶ |
| 600 | 3×10¹⁸ | −0.171 | +476 | +445 | +488 | +479 | +434 | 7.38×10¹⁶ |
| 600 | 10¹⁹ | −0.107 | +373 | +341 | +385 | +376 | +332 | 2.44×10¹⁷ |
| 600 | 3×10¹⁹ | −0.047 | +280 | +248 | +291 | +282 | +241 | 7.18×10¹⁷ |
| 600 | 10²⁰ | +0.027 | +181 | +147 | +189 | +182 | +149 | 2.24×10¹⁸ |
| 600 | 3×10²⁰ | +0.117 | +103 | +61 | +94 | +91 | +75 | 5.62×10¹⁸ |
| 600 | 10²¹ | +0.304 | +46 | +21 | −38 | −14 | −25 | 8.76×10¹⁸ |
| 900 | 10¹⁷ | −0.573 | +800 | +776 | +806 | +801 | +769 | 1.96×10¹⁵ |
| 900 | 3×10¹⁷ | −0.488 | +719 | +682 | +711 | +708 | +678 | 5.87×10¹⁵ |
| 900 | 10¹⁸ | −0.394 | +617 | +579 | +608 | +605 | +575 | 1.96×10¹⁶ |
| 900 | 3×10¹⁸ | −0.309 | +522 | +484 | +513 | +510 | +481 | 5.86×10¹⁶ |
| 900 | 10¹⁹ | −0.214 | +419 | +381 | +409 | +407 | +377 | 1.94×10¹⁷ |
| 900 | 3×10¹⁹ | −0.126 | +325 | +286 | +314 | +312 | +284 | 5.73×10¹⁷ |
| 900 | 10²⁰ | −0.023 | +225 | +184 | +209 | +208 | +184 | 1.81×10¹⁸ |
| 900 | 3×10²⁰ | +0.092 | +140 | +96 | +109 | +112 | +96 | 4.61×10¹⁸ |
| 900 | 10²¹ | +0.289 | +60 | +35 | −24 | +1 | −16 | 7.91×10¹⁸ |

With four different tenths of the k-points left out of the fit, the mean S at 300 K and 10¹⁹ holes per cm³ is +303.5, +304.2, +304.7 and +305.9.

With electrons, BoltzTraP2's sums give the following, with S in μV/K:

| T (K) | Net doping per cm³ | Fermi level into the band (eV) | S xx | S yy | S zz | Mean S | Mean S in the second model | σ/τ (S/(m s)) |
| --- | --- | --- | --- | --- | --- | --- | --- | --- |
| 300 | 10¹⁷ | −0.120 | −648 | −596 | −623 | −637 | −547 | 4.26×10¹⁵ |
| 300 | 3×10¹⁷ | −0.092 | −553 | −501 | −528 | −543 | −453 | 1.28×10¹⁶ |
| 300 | 10¹⁸ | −0.060 | −451 | −398 | −425 | −440 | −350 | 4.25×10¹⁶ |
| 300 | 3×10¹⁸ | −0.030 | −359 | −306 | −333 | −348 | −259 | 1.27×10¹⁷ |
| 300 | 10¹⁹ | +0.006 | −263 | −208 | −237 | −252 | −166 | 4.20×10¹⁷ |
| 300 | 3×10¹⁹ | +0.045 | −187 | −127 | −158 | −176 | −98 | 1.22×10¹⁸ |
| 300 | 10²⁰ | +0.105 | −118 | −50 | −78 | −106 | −56 | 3.78×10¹⁸ |
| 300 | 3×10²⁰ | +0.193 | −62 | +10 | +2 | −52 | −54 | 9.69×10¹⁸ |
| 600 | 10¹⁷ | −0.309 | −760 | −676 | −704 | −744 | −672 | 3.74×10¹⁵ |
| 600 | 3×10¹⁷ | −0.252 | −665 | −582 | −609 | −650 | −577 | 1.12×10¹⁶ |
| 600 | 10¹⁸ | −0.190 | −562 | −478 | −506 | −546 | −474 | 3.73×10¹⁶ |
| 600 | 3×10¹⁸ | −0.133 | −468 | −384 | −411 | −452 | −381 | 1.12×10¹⁷ |
| 600 | 10¹⁹ | −0.068 | −366 | −281 | −308 | −350 | −282 | 3.70×10¹⁷ |
| 600 | 3×10¹⁹ | −0.005 | −275 | −189 | −216 | −260 | −199 | 1.09×10¹⁸ |
| 600 | 10²⁰ | +0.078 | −180 | −92 | −116 | −166 | −131 | 3.46×10¹⁸ |
| 600 | 3×10²⁰ | +0.187 | −96 | −5 | −18 | −86 | −96 | 9.23×10¹⁸ |
| 900 | 10¹⁷ | −0.521 | −800 | −711 | −731 | −786 | −747 | 3.37×10¹⁵ |
| 900 | 3×10¹⁷ | −0.435 | −706 | −619 | −640 | −692 | −653 | 1.01×10¹⁶ |
| 900 | 10¹⁸ | −0.342 | −602 | −516 | −537 | −588 | −549 | 3.37×10¹⁶ |
| 900 | 3×10¹⁸ | −0.256 | −508 | −421 | −443 | −494 | −455 | 1.01×10¹⁷ |
| 900 | 10¹⁹ | −0.161 | −404 | −318 | −339 | −391 | −354 | 3.35×10¹⁷ |
| 900 | 3×10¹⁹ | −0.071 | −310 | −224 | −244 | −297 | −265 | 9.93×10¹⁷ |
| 900 | 10²⁰ | +0.040 | −208 | −121 | −139 | −196 | −180 | 3.18×10¹⁸ |
| 900 | 3×10²⁰ | +0.177 | −112 | −27 | −39 | −103 | −113 | 8.66×10¹⁸ |

With four different tenths of the k-points left out of the fit, the mean S at 300 K and 10¹⁹ electrons per cm³ is −252.1, −253.0, −252.1 and −251.8.

### Limits

The error bar on a Seebeck coefficient from the bands alone is its largest change when a tenth of the k-points is left out of the fit. That covers the sampling alone, and not the functional or the model. Spin–orbit coupling is left out of S242, though heavy elements make up much of a band edge in the run that relaxed the cell, so that side's mass is uncertain. U − J is 1.7 eV on Mn d, as fixed by matching HSE06's moment in this compound. The moments were started opposed, as in the lowest of the calculated orders that fit this cell, and the cell ended with 0.0 μB. That state is kept at every temperature. Any open shell's filling is the one in which the run settled, and wasn't compared with others. No power factor is given. Moments that heat has disordered would scatter the carriers and change their bands, which this calculation leaves out. The bands are taken as rigid, and as they are at 0 K. Whether the crystal can be doped so far, or survives these temperatures, isn't decided here.
